# Simulated properties of ThMn3Re2, polymorph F3

ThMn3Re2 is treated as an alloy, with no charges. A structure search gave the polymorphs and their orderings their names. PET-MAD and PET-OMat are open learned potentials, and are named wherever they're used. Our DFT code, like VASP, is a plane-wave DFT code. These logs supplement a report on the compound, whose other calculations supply the inputs that aren't derived here.

F3-1, one ordering of polymorph F3, as partly relaxed in r²SCAN+rVV10 with no U, in fractional coordinates:
P1; a 4.655, b 8.228, c 15.831, α 103.3, β 98.1, γ 90.0
Th 0.343 0.351 0.690
Th 0.748 0.405 0.502
Th 0.850 0.745 0.695
Th 0.779 0.056 0.579
Th 0.246 0.732 0.497
Th 0.209 0.102 0.421
Mn 0.317 0.985 0.669
Mn 0.863 0.428 0.215
Mn 0.122 0.181 0.225
Mn 0.056 0.283 0.092
Mn 0.373 0.428 0.214
Mn 0.688 0.576 0.363
Mn 0.241 0.145 0.964
Mn 0.993 0.396 0.966
Mn 0.736 0.144 0.964
Mn 0.943 0.865 0.887
Mn 0.370 0.935 0.227
Mn 0.622 0.675 0.217
Mn 0.563 0.792 0.097
Mn 0.876 0.935 0.226
Mn 0.422 0.677 0.821
Mn 0.758 0.645 0.965
Mn 0.491 0.904 0.970
Mn 0.246 0.646 0.961
Re 0.658 0.227 0.299
Re 0.454 0.360 0.885
Re 0.545 0.446 0.060
Re 0.920 0.160 0.814
Re 0.428 0.005 0.822
Re 0.571 0.133 0.121
Re 0.186 0.419 0.360
Re 0.047 0.945 0.069
Re 0.686 0.886 0.367
Re 0.916 0.488 0.817
Re 0.078 0.636 0.121
Re 0.160 0.707 0.299
Th has 11 to 15 neighbours at 2.83–3.99 Å (uncounted ones from 3.59); Mn has 7 to 12 neighbours at 2.28–3.28 Å (uncounted ones from 2.89); Re has 11 to 16 neighbours at 2.37–3.67 Å (uncounted ones from 2.95).

F3-3, an ordering of polymorph F3, as calculated in r²SCAN+rVV10 with no U, in fractional coordinates:
P1; a 4.637, b 8.192, c 15.500, α 98.0, β 98.6, γ 90.0
Th 0.356 0.359 0.695
Th 0.753 0.342 0.490
Th 0.845 0.649 0.673
Th 0.832 0.037 0.647
Th 0.256 0.692 0.495
Th 0.215 0.046 0.414
Mn 0.353 0.854 0.688
Mn 0.856 0.419 0.217
Mn 0.120 0.164 0.222
Mn 0.055 0.294 0.093
Mn 0.377 0.419 0.217
Mn 0.688 0.546 0.359
Mn 0.246 0.179 0.964
Mn 0.993 0.439 0.968
Mn 0.736 0.179 0.964
Mn 0.362 0.923 0.222
Mn 0.616 0.663 0.215
Mn 0.556 0.808 0.094
Mn 0.876 0.922 0.222
Mn 0.685 0.846 0.354
Mn 0.750 0.684 0.967
Mn 0.488 0.935 0.958
Mn 0.924 0.558 0.830
Mn 0.233 0.685 0.966
Re 0.658 0.191 0.298
Re 0.453 0.416 0.889
Re 0.539 0.459 0.061
Re 0.922 0.241 0.826
Re 0.414 0.064 0.811
Re 0.569 0.140 0.120
Re 0.187 0.386 0.358
Re 0.947 0.910 0.877
Re 0.038 0.959 0.059
Re 0.420 0.717 0.821
Re 0.069 0.643 0.121
Re 0.157 0.685 0.297
Th has 11 to 13 neighbours at 2.62–4.12 Å (uncounted ones from 3.53); Mn has 7 to 12 neighbours at 2.22–3.37 Å (uncounted ones from 2.92); Re has 12 to 16 neighbours at 2.37–3.82 Å (uncounted ones from 3.07).

A calculation below may use another cell or other axes, or relax the structure again.

## Magnetism of ThMn3Re2, polymorph F3

These runs are our DFT code's, and start from VASP's structure. Unless another functional is named they are based on r²SCAN, with a Hubbard U where the polymorph has one.

These runs look for the magnetic ground state. They fix a Hubbard U, try several fillings of the open shells, and go on to compare spin orders where there are any to compare.

Starting structure, polymorph F3 (state F3-3), whose run in r²SCAN+rVV10 took no ionic step
atoms  volume (Å³ an atom)
36     16.012

The state that goes on, after relaxation of the cell and atoms in r²SCAN+D4, polymorph F3
state    atoms  volume (Å³ an atom)  space group  E (eV)        gap (eV)  moments (μB)
start 1  36     16.066               P1           -280311.0391  0.0       Mn |m| 1.67 to 3.50 Re |m| 0.00 to 0.21

The primitive cell to which the supercells and wavevectors below refer, and its spins, polymorph F3
a =   4.6910   0.0280  -0.0821  (Å; length 4.692)
b =   0.0475   8.2568  -0.4064  (Å; length 8.267)
c =  -2.6210  -2.9382  15.1225  (Å; length 15.627)
element  fractional position   moment (μB)
Mn       0.4197 0.9786 0.6522  +1.90
Mn       0.8608 0.4315 0.2195  -2.03
Mn       0.1330 0.1833 0.2261  +1.92
Mn       0.0474 0.2869 0.0919  -1.81
Mn       0.3701 0.4283 0.2169  +1.88
Mn       0.7099 0.5807 0.3670  +3.28
Mn       0.2286 0.1462 0.9642  -2.36
Mn       0.9718 0.3952 0.9622  +2.03
Mn       0.7177 0.1460 0.9604  +1.68
Mn       0.3775 0.9375 0.2270  -2.48
Mn       0.6145 0.6768 0.2169  +2.21
Mn       0.5458 0.7942 0.0939  -1.70
Mn       0.8855 0.9358 0.2251  +2.45
Mn       0.7173 0.8917 0.3709  +3.50
Mn       0.7333 0.6434 0.9648  -2.22
Mn       0.4738 0.9022 0.9636  +1.87
Mn       0.8978 0.4881 0.8127  +3.38
Mn       0.2226 0.6482 0.9664  +2.02

The order that is called the lowest from here on, polymorph F3
udududuudduduududu in 100/010/001

Heisenberg fit, E = −Σ J s·s′ over pairs of unit spins within 7.0 Å, polymorph F3: 31 orders, rms energy 244.959 meV, rms miss of an order that is left out 177.220 meV
pair   distance (Å)  pairs a cell  J (meV)         error (meV)
Mn–Mn  2.29–2.47     36            -21.856         9.017
Mn–Mn  2.56–2.67     10            -12.433         8.758
Mn–Mn  3.96–4.16     56            9.966           6.055
Mn–Mn  4.16–4.36     22            0.607           7.400
Mn–Mn  4.37–4.37     1             not determined
Mn–Mn  4.63–4.83     66            4.304           3.502
Mn–Mn  4.83–5.01     9             not determined
Mn–Mn  5.08–5.28     29            not determined
Mn–Mn  5.28–5.45     40            -2.613          2.378
Mn–Mn  5.49–5.62     6             not determined
Mn–Mn  5.71–5.71     1             not determined
Mn–Mn  5.95–6.15     7             not determined
Mn–Mn  6.16–6.36     107           not determined
Mn–Mn  6.36–6.56     29            not determined
Mn–Mn  6.57–6.77     20            not determined
Mn–Mn  6.80–7.00     21            not determined
a spin had nearly vanished in some of the runs that this fit was given, which can distort the couplings

No Monte Carlo for polymorph F3, as the fit doesn't determine the couplings: it misses an order that is left out by over two fifths of the rms energy
range of the orders' energies, a spin, over k_B (K): 651
a spin had nearly vanished in some of the runs, so this range can include the cost of losing it, and not only that of turning spins

The lowest order after its own relaxation in r²SCAN+D4, polymorph F3
state         atoms  volume (Å³ an atom)  space group  E (eV)         gap (eV)  moments (μB)
lowest order  36     16.16                P1           -280311.86644  0.0       Mn |m| 0.55 to 3.65 Re |m| 0.00 to 0.19 Th -0.00,+0.02,-0.04,-0.18,-0.12,-0.09
runs in which some moments turned over or changed size, to under a third, and which so ended in another state than they started in: this one



Our DFT code, the lowest of the runs with spin–orbit coupling, polymorph F3. Fully relativistic potentials give this energy a zero of its own
Magnetization: |M| = 3.0328 μB,  M = (-1.0337, +0.5930, +2.7888) μB
E sigma→0 (E₀):  -279805.299458 eV

Our DFT code, HSE06+D4, polymorph F3: the lowest order once more, with slower mixing, since none of the final hybrid runs ended in it. It is on the structure that r²SCAN+D4 relaxed, at 500 eV and on a 4×3×2 k-mesh
Crystal: 36 atoms, lattice volume = 581.749 Å³
Magnetization: 5.1018 μB (263.5509 up, 258.4491 down)
Absolute magnetization: 64.7501 μB (∫|ρ↑−ρ↓|, with the PAW one-centre terms)
E sigma→0 (E₀):  -280012.047422 eV
gap on that mesh (eV): 0.000
element  moment in r²SCAN (μB)  in HSE06 (μB)
Mn       +2.99                  +3.57
Mn       -0.55                  +0.36
Mn       +2.35                  +3.22
Mn       -2.56                  -3.39
Mn       +1.30                  +2.31
Mn       -3.07                  -3.66
Mn       +1.66                  +2.12
Mn       +2.21                  +3.17
Mn       -2.00                  -3.13
Mn       -2.59                  -3.32
Mn       +2.11                  +3.04
Mn       -1.49                  -2.31
Mn       +2.56                  +3.37
Mn       +3.51                  +3.91
Mn       -2.33                  -3.18
Mn       +2.16                  +3.11
Mn       -3.65                  -4.04
Mn       +1.58                  +2.15
runs in which some moments turned over or changed size, to under a third, and which so ended in another state than they started in: this one
the r²SCAN+D4 relaxation, whose moments this run starts from, had already left that order, so this isn't a run of the lowest order itself

### Limits

An order is the lowest only among the collinear ones that were tried, and on the one state of the open shells that they started from. Any temperature is for classical spins with fitted couplings. For an open f shell that isn't half filled, those leave out the shell's large anisotropy, and the temperature is no prediction.

## Thermal expansion and heat capacity of polymorph F3

The potential here is PET-OMat (pet-omat-s v1.0.0), an open one that learned PBE and covers these elements. It has no spin–orbit coupling, and no bar covers that. Th is given a mass of 232.04, and the heat and damage of radioactive decay are left out.

A harmonic crystal doesn't expand. A real one does because its frequencies change with strain, so that straining it can lower the phonons' free energy at the cost of some elastic energy. Two routes are taken. The first expands to first order about the static structure, which gives every direction. The second finds the least of the free energy over several volumes, which also gives the bulk modulus against temperature, but it keeps the static shape of the cell at each volume. Neither includes the change of frequency that the phonons' own amplitudes bring.

Polymorph F3 is an ensemble of orderings. The values are for ordering F3-1 (P1, 36 atoms) and ordering F3-3 (Cm, 36 atoms), which stand for 89% and 11% of its weight at 300 K, each for itself and for any uncalculated orderings that are assigned to it. Its values are their averages with those weights, scaled to add up to one, at every temperature, and a spread is their weighted standard deviation. Each is a periodic ordering, so disorder within a crystal isn't included.

### Ordering F3-1

The ordering (P1, 36 atoms) was taken from DFT and relaxed again in PET-OMat, since phonons need a structure at rest in the forces that are used. Its volume went from 16.218 to 15.901 Å³ per atom, a change of −2.0%, and the furthest that an atom moved within the cell was 0.431 Å. The conventional cell is then a = 4.637, b = 8.133 and c = 15.660 Å, with α = 102.4°, β = 96.9° and γ = 90.2°.

The force constants come from moving each of the 36 atoms of the primitive cell by ±0.02 Å along three axes, in a supercell of 360 atoms whose shortest repeat is 18.8 Å. On a mesh of 14×8×4 wave vectors, which avoids Γ, the frequencies reach 11.07 THz and average 4.99 THz. The lowest is 0.21 THz, so none is imaginary.

The mesh's modes are spread as follows, per atom of the crystal. Each mode is divided among the elements by their shares of its kinetic energy.

| Frequency (THz) | All | Mn | Re | Th |
| --- | --- | --- | --- | --- |
| 0.00 to 0.37 | 0.0010 | 0.0002 | 0.0005 | 0.0003 |
| 0.37 to 0.74 | 0.0140 | 0.0016 | 0.0038 | 0.0086 |
| 0.74 to 1.11 | 0.0475 | 0.0031 | 0.0061 | 0.0383 |
| 1.11 to 1.48 | 0.0682 | 0.0040 | 0.0109 | 0.0533 |
| 1.48 to 1.84 | 0.1018 | 0.0052 | 0.0187 | 0.0779 |
| 1.84 to 2.21 | 0.1189 | 0.0083 | 0.0368 | 0.0738 |
| 2.21 to 2.58 | 0.1695 | 0.0134 | 0.0660 | 0.0901 |
| 2.58 to 2.95 | 0.1701 | 0.0152 | 0.1048 | 0.0501 |
| 2.95 to 3.32 | 0.2103 | 0.0163 | 0.1590 | 0.0350 |
| 3.32 to 3.69 | 0.2295 | 0.0250 | 0.1753 | 0.0292 |
| 3.69 to 4.06 | 0.2338 | 0.0339 | 0.1743 | 0.0255 |
| 4.06 to 4.43 | 0.1048 | 0.0324 | 0.0660 | 0.0064 |
| 4.43 to 4.80 | 0.1701 | 0.0988 | 0.0649 | 0.0064 |
| 4.80 to 5.17 | 0.0925 | 0.0634 | 0.0273 | 0.0017 |
| 5.17 to 5.53 | 0.1312 | 0.1145 | 0.0157 | 0.0010 |
| 5.53 to 5.90 | 0.1447 | 0.1294 | 0.0143 | 0.0010 |
| 5.90 to 6.27 | 0.0642 | 0.0588 | 0.0052 | 0.0002 |
| 6.27 to 6.64 | 0.0981 | 0.0903 | 0.0075 | 0.0004 |
| 6.64 to 7.01 | 0.0657 | 0.0612 | 0.0043 | 0.0002 |
| 7.01 to 7.38 | 0.1047 | 0.0972 | 0.0073 | 0.0002 |
| 7.38 to 7.75 | 0.1221 | 0.1141 | 0.0079 | 0.0001 |
| 7.75 to 8.12 | 0.0935 | 0.0864 | 0.0070 | 0.0001 |
| 8.12 to 8.49 | 0.1261 | 0.1188 | 0.0072 | 0.0001 |
| 8.49 to 8.86 | 0.1235 | 0.1173 | 0.0062 | 0.0000 |
| 8.86 to 9.22 | 0.0446 | 0.0432 | 0.0014 | 0.0000 |
| 9.22 to 9.59 | 0.0243 | 0.0240 | 0.0003 | 0.0000 |
| 9.59 to 9.96 | 0.0119 | 0.0118 | 0.0001 | 0.0000 |
| 9.96 to 10.33 | 0.0253 | 0.0250 | 0.0002 | 0.0000 |
| 10.33 to 10.70 | 0.0402 | 0.0398 | 0.0004 | 0.0000 |
| 10.70 to 11.07 | 0.0476 | 0.0472 | 0.0005 | 0.0000 |

#### Heat capacity and entropy

With x = hν/kT, a mode adds k·x²eˣ/(eˣ − 1)² to the heat capacity, k[x/(eˣ − 1) − ln(1 − e⁻ˣ)] to the entropy, and hν/2 + kT ln(1 − e⁻ˣ) to the free energy. These are averaged over the mesh, and given per atom. The mean square frequency is 31.07 THz², which corresponds to a Debye temperature of (h/k)·√(5⟨ν²⟩/3) = 345 K.

| T (K) | Free energy (meV) | Energy (meV) | Entropy (k) | Cv (k) | Cv (J/(g K)) |
| --- | --- | --- | --- | --- | --- |
| 0 | 30.95 | 30.95 | 0.0000 | 0.0000 | 0.0000 |
| 30 | 30.82 | 31.27 | 0.1756 | 0.4069 | 0.0264 |
| 40 | 30.61 | 31.74 | 0.3298 | 0.6792 | 0.0440 |
| 50 | 30.24 | 32.44 | 0.5103 | 0.9456 | 0.0613 |
| 75 | 28.62 | 35.12 | 1.0056 | 1.5083 | 0.0978 |
| 100 | 25.92 | 38.83 | 1.4983 | 1.9122 | 0.1240 |
| 125 | 22.19 | 43.27 | 1.9569 | 2.1909 | 0.1421 |
| 150 | 17.51 | 48.20 | 2.3744 | 2.3833 | 0.1546 |
| 200 | 5.68 | 59.03 | 3.0955 | 2.6156 | 0.1696 |
| 250 | −8.99 | 70.59 | 3.6939 | 2.7409 | 0.1777 |
| 300 | −26.02 | 82.58 | 4.2007 | 2.8147 | 0.1825 |
| 350 | −45.09 | 94.81 | 4.6384 | 2.8614 | 0.1856 |
| 400 | −65.92 | 107.21 | 5.0226 | 2.8926 | 0.1876 |
| 450 | −88.31 | 119.72 | 5.3647 | 2.9144 | 0.1890 |
| 500 | −112.10 | 132.32 | 5.6726 | 2.9303 | 0.1900 |
| 600 | −163.36 | 157.67 | 6.2089 | 2.9512 | 0.1914 |
| 700 | −218.87 | 183.16 | 6.6648 | 2.9640 | 0.1922 |
| 800 | −278.05 | 208.74 | 7.0612 | 2.9723 | 0.1928 |
| 900 | −340.44 | 234.38 | 7.4116 | 2.9781 | 0.1931 |
| 1000 | −405.68 | 260.06 | 7.7256 | 2.9822 | 0.1934 |

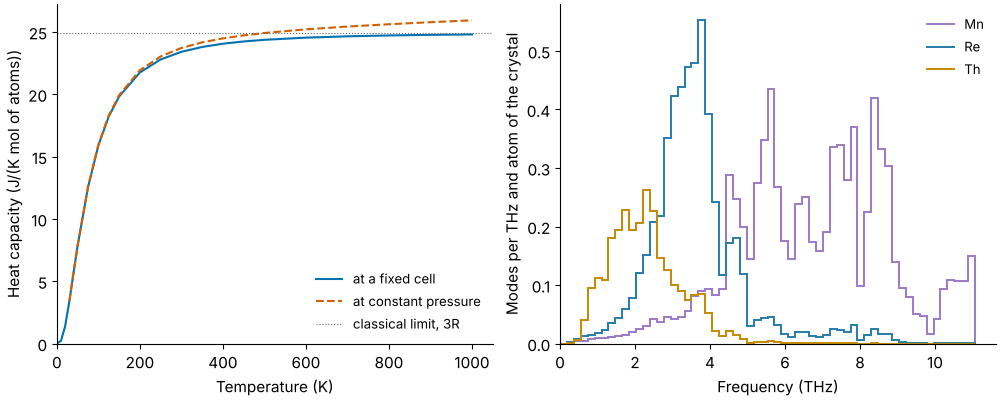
The lattice's heat capacity in ordering F3-1 (left), and the density of the phonons from which it comes, divided among the elements by their shares of each mode's kinetic energy (right).

#### Stiffness

The cell was strained by ±0.6% in each of the six Voigt directions, with shears as engineering strains, and its atoms were relaxed each time. x, y and z are the Cartesian axes in which the conventional cell's unit vectors are a = (1.000, −0.001, 0.010), b = (−0.002, 1.000, 0.008), c = (−0.131, −0.223, 0.966). Stresses are in GPa, and positive in tension.

| Strain | xx | yy | zz | yz | xz | xy | Energy (meV/atom) | Largest shift (Å) |
| --- | --- | --- | --- | --- | --- | --- | --- | --- |
| +xx | 1.588 | 0.725 | 0.456 | 0.042 | −0.025 | −0.009 | 0.480 | 0.023 |
| −xx | −1.693 | −0.762 | −0.489 | −0.037 | 0.025 | 0.009 | 0.500 | 0.020 |
| +yy | 0.721 | 1.610 | 0.407 | −0.028 | −0.009 | −0.006 | 0.483 | 0.013 |
| −yy | −0.760 | −1.691 | −0.435 | 0.034 | 0.007 | 0.006 | 0.499 | 0.013 |
| +zz | 0.458 | 0.409 | 0.760 | −0.017 | 0.034 | −0.014 | 0.227 | 0.031 |
| −zz | −0.493 | −0.439 | −0.804 | 0.023 | −0.035 | 0.013 | 0.236 | 0.030 |
| +yz | 0.038 | −0.036 | −0.019 | 0.265 | −0.048 | 0.000 | 0.078 | 0.018 |
| −yz | −0.040 | 0.027 | 0.018 | −0.262 | 0.050 | −0.001 | 0.078 | 0.019 |
| +xz | −0.029 | −0.010 | 0.029 | −0.049 | 0.204 | 0.049 | 0.060 | 0.022 |
| −xz | 0.022 | 0.006 | −0.044 | 0.050 | −0.194 | −0.052 | 0.058 | 0.022 |
| +xy | −0.014 | −0.011 | −0.015 | 0.000 | 0.052 | 0.510 | 0.152 | 0.007 |
| −xy | 0.005 | 0.002 | 0.012 | −0.001 | −0.050 | −0.511 | 0.152 | 0.006 |

Each column of the stiffness is the difference between two such stresses over 0.012. So C₁₁ = (1.588 − (−1.693))/0.012 = 273.4 GPa. Making the matrix symmetric and giving it the relaxed structure's symmetry changes no entry by more than 0.3 GPa.

| C (GPa) | xx | yy | zz | yz | xz | xy |
| --- | --- | --- | --- | --- | --- | --- |
| xx | 273.4 | 123.7 | 79.0 | 6.5 | −4.2 | −1.5 |
| yy | 123.7 | 275.1 | 70.4 | −5.2 | −1.3 | −1.0 |
| zz | 79.0 | 70.4 | 130.3 | −3.2 | 6.0 | −2.2 |
| yz | 6.5 | −5.2 | −3.2 | 43.9 | −8.2 | 0.1 |
| xz | −4.2 | −1.3 | 6.0 | −8.2 | 33.2 | 8.5 |
| xy | −1.5 | −1.0 | −2.2 | 0.1 | 8.5 | 85.1 |

Its least eigenvalue is 27.4 GPa, so it resists every strain. Its inverse is the compliance S, and one over the sum of S's upper left nine entries is the static bulk modulus under even pressure, 112.5 GPa.

#### Grüneisen parameters

The force constants were calculated again in each of the twelve strained cells. A mode with eigenvector e and angular frequency ω then has γᵢ = −⟨e|∂D/∂εᵢ|e⟩/(2ω²) = −∂ln ω/∂εᵢ, where D is the dynamical matrix, and its volume parameter is the mean of γ along x, y and z. The optical modes at Γ are these. Modes within 0.005 THz share their mean.

| Mode | THz | Mostly | γ xx | γ yy | γ zz | γ volume |
| --- | --- | --- | --- | --- | --- | --- |
| 4 | 1.00 | Th 71% | 0.93 | 1.08 | 0.97 | 0.99 |
| 5 | 1.15 | Th 72% | −0.71 | 2.68 | −1.36 | 0.20 |
| 6 | 1.30 | Th 63% | 3.14 | 1.47 | 2.84 | 2.48 |
| 7 | 1.39 | Th 48% | 0.98 | 2.00 | 1.69 | 1.56 |
| 8 | 1.52 | Th 75% | 0.97 | 1.24 | −0.21 | 0.67 |
| 9 | 1.69 | Th 84% | 2.69 | 1.54 | 1.73 | 1.99 |
| 10 | 1.82 | Th 75% | 2.58 | 1.76 | 3.97 | 2.77 |
| 11 | 1.92 | Th 74% | 0.79 | 2.21 | 1.03 | 1.34 |
| 12 | 2.00 | Th 69% | 1.14 | 2.15 | 0.88 | 1.39 |
| 13 | 2.08 | Th 80% | 0.70 | 2.02 | 1.45 | 1.39 |
| 14 | 2.15 | Th 79% | 1.26 | 1.55 | 0.82 | 1.21 |
| 15 | 2.25 | Th 66% | 1.93 | 1.75 | 2.12 | 1.93 |
| 16 | 2.30 | Th 80% | 1.85 | 1.50 | 1.23 | 1.53 |
| 17 | 2.33 | Th 62% | 1.15 | 1.87 | 0.59 | 1.20 |
| 18 | 2.45 | Re 67% | 1.15 | 1.62 | 0.80 | 1.19 |
| 19 | 2.50 | Th 69% | 0.96 | 1.35 | 0.56 | 0.96 |
| 20 | 2.57 | Re 49% | 0.54 | 1.56 | 1.42 | 1.17 |
| 21 | 2.61 | Re 56% | 1.03 | 1.29 | 1.24 | 1.19 |
| 22 | 2.64 | Th 50% | 1.26 | 1.34 | 1.24 | 1.28 |
| 23 | 2.73 | Re 66% | 1.16 | 2.45 | 0.85 | 1.49 |
| 24 | 2.77 | Re 73% | 1.44 | 1.54 | 1.04 | 1.34 |
| 25 | 2.82 | Re 59% | 1.69 | 1.93 | 1.62 | 1.75 |
| 26 | 2.91 | Re 72% | 0.96 | 2.86 | 0.79 | 1.54 |
| 27 | 2.95 | Re 80% | 1.14 | 2.76 | 0.69 | 1.53 |
| 28 | 2.99 | Re 73% | 1.36 | 2.33 | 0.77 | 1.48 |
| 29 | 3.03 | Th 48% | 1.76 | 1.94 | 1.69 | 1.80 |
| 30 | 3.09 | Re 75% | 2.00 | 1.60 | 0.22 | 1.27 |
| 31 | 3.16 | Re 74% | 1.42 | 1.53 | 1.04 | 1.33 |
| 32 | 3.19 | Re 55% | 0.56 | 2.36 | 0.87 | 1.26 |
| 33 | 3.31 | Re 64% | 1.00 | 1.87 | 0.71 | 1.19 |
| 34 | 3.41 | Re 85% | 2.74 | 1.37 | 0.65 | 1.58 |
| 35 | 3.44 | Re 82% | 2.00 | 2.00 | 0.58 | 1.52 |
| 36 | 3.46 | Re 85% | 0.95 | 2.72 | 0.44 | 1.37 |
| 37 | 3.50 | Re 78% | 2.06 | 1.48 | 0.71 | 1.42 |
| 38 | 3.55 | Re 74% | 1.30 | 2.47 | 0.52 | 1.43 |
| 39 | 3.58 | Re 86% | 1.10 | 2.90 | 0.56 | 1.52 |
| 40 | 3.61 | Re 70% | 0.59 | 1.89 | 0.91 | 1.13 |
| 41 | 3.66 | Re 66% | 1.69 | 2.06 | 0.94 | 1.56 |
| 42 | 3.71 | Re 66% | 1.26 | 1.44 | 1.51 | 1.40 |
| 43 | 3.73 | Re 75% | 1.41 | 1.49 | 1.13 | 1.34 |
| 44 | 3.77 | Re 67% | 2.28 | 1.19 | 1.24 | 1.57 |
| 45 | 3.83 | Re 85% | 1.80 | 2.03 | 1.13 | 1.65 |
| 46 | 3.90 | Re 68% | 1.45 | 2.38 | 1.31 | 1.71 |
| 47 | 3.91 | Re 68% | 1.56 | 1.92 | 1.03 | 1.50 |
| 48 | 3.92 | Re 66% | 1.59 | 1.73 | 0.81 | 1.38 |
| 49 | 3.95 | Re 68% | 1.84 | 2.40 | 1.01 | 1.75 |
| 50 | 4.02 | Re 72% | 2.25 | 1.43 | 1.07 | 1.58 |
| 51 | 4.11 | Mn 59% | 2.29 | 1.35 | 0.94 | 1.52 |
| 52 | 4.17 | Mn 56% | 1.08 | 2.31 | 0.82 | 1.40 |
| 53 | 4.22 | Re 68% | 2.54 | 1.43 | 0.73 | 1.57 |
| 54 | 4.28 | Re 68% | 0.97 | 2.17 | 0.76 | 1.30 |
| 55 | 4.34 | Mn 76% | 2.06 | 1.52 | 0.51 | 1.36 |
| 56 | 4.37 | Mn 90% | 2.27 | 2.17 | 0.85 | 1.76 |
| 57 | 4.41 | Mn 52% | 0.64 | 2.07 | 0.85 | 1.19 |
| 58 | 4.49 | Mn 59% | 1.13 | 2.11 | 0.76 | 1.33 |
| 59 | 4.56 | Mn 90% | 1.96 | 1.56 | 0.73 | 1.42 |
| 60 | 4.63 | Mn 86% | 1.98 | 1.85 | 0.44 | 1.43 |
| 61 | 4.65 | Mn 68% | 0.51 | 0.71 | 0.95 | 0.72 |
| 62 | 4.70 | Re 63% | 0.82 | 1.72 | 1.03 | 1.19 |
| 63 | 4.77 | Mn 82% | 1.68 | 1.27 | 0.65 | 1.20 |
| 64 | 4.80 | Re 66% | 0.45 | 1.22 | 1.28 | 0.98 |
| 65 | 4.87 | Re 70% | 0.19 | 0.68 | 1.01 | 0.63 |
| 66 | 5.22 | Mn 68% | 1.13 | 1.65 | 0.76 | 1.18 |
| 67 | 5.27 | Mn 90% | 1.61 | 0.93 | 1.72 | 1.42 |
| 68 | 5.40 | Mn 81% | 1.47 | 0.91 | 2.35 | 1.58 |
| 69 | 5.51 | Mn 94% | 2.62 | 1.50 | 0.94 | 1.68 |
| 70 | 5.55 | Mn 84% | 0.92 | 1.29 | 0.77 | 0.99 |
| 71 | 5.59 | Mn 91% | 1.33 | 0.81 | 0.65 | 0.93 |
| 72 | 5.60 | Mn 88% | 1.09 | 2.12 | 0.74 | 1.32 |
| 73 | 5.69 | Mn 90% | 1.53 | 3.05 | 0.91 | 1.83 |
| 74 | 5.77 | Mn 85% | 1.28 | 2.08 | 0.95 | 1.44 |
| 75 | 5.91 | Mn 85% | 1.01 | 1.60 | 0.83 | 1.15 |
| 76 | 6.22 | Mn 97% | 2.12 | 1.25 | 0.93 | 1.43 |
| 77 | 6.39 | Mn 89% | 1.63 | 0.76 | 1.09 | 1.16 |
| 78 | 6.42 | Mn 89% | 1.06 | 1.45 | 1.12 | 1.21 |
| 79 | 6.63 | Mn 93% | 1.08 | 2.53 | 0.72 | 1.44 |
| 80 | 6.75 | Mn 93% | 0.79 | 1.06 | 1.44 | 1.10 |
| 81 | 7.12 | Mn 91% | 1.05 | 1.61 | 0.88 | 1.18 |
| 82 | 7.26 | Mn 93% | 2.30 | 1.30 | 0.70 | 1.43 |
| 83 | 7.30 | Mn 95% | 2.08 | 1.59 | 0.56 | 1.41 |
| 84 | 7.33 | Mn 94% | 1.10 | 1.64 | 0.76 | 1.17 |
| 85 | 7.47 | Mn 94% | 1.22 | 2.05 | 0.73 | 1.33 |
| 86 | 7.58 | Mn 94% | 1.51 | 1.76 | 1.25 | 1.50 |
| 87 | 7.62 | Mn 94% | 2.28 | 1.27 | 0.77 | 1.44 |
| 88 | 7.68 | Mn 93% | 2.16 | 1.73 | 0.56 | 1.48 |
| 89 | 7.82 | Mn 96% | 2.53 | 1.99 | 0.45 | 1.66 |
| 90 | 7.83 | Mn 90% | 1.37 | 1.55 | 0.54 | 1.15 |
| 91 | 7.93 | Mn 94% | 1.88 | 3.58 | 0.95 | 2.14 |
| 92 | 8.06 | Mn 93% | 1.22 | 1.75 | 0.91 | 1.29 |
| 93 | 8.12 | Mn 95% | 2.49 | 1.48 | 0.45 | 1.47 |
| 94 | 8.21 | Mn 94% | 1.79 | 1.57 | 0.54 | 1.30 |
| 95 | 8.21 | Mn 93% | 1.16 | 1.97 | 0.63 | 1.25 |
| 96 | 8.30 | Mn 94% | 1.09 | 1.48 | 1.27 | 1.28 |
| 97 | 8.36 | Mn 92% | 1.20 | 1.56 | 0.91 | 1.22 |
| 98 | 8.41 | Mn 95% | 2.02 | 2.87 | 0.59 | 1.82 |
| 99 | 8.53 | Mn 94% | 2.25 | 1.81 | 0.64 | 1.57 |
| 100 | 8.57 | Mn 95% | 2.01 | 2.03 | 0.77 | 1.60 |
| 101 | 8.61 | Mn 91% | 1.98 | 2.51 | 0.45 | 1.65 |
| 102 | 8.71 | Mn 91% | 2.30 | 1.88 | 0.43 | 1.54 |
| 103 | 9.13 | Mn 99% | 1.44 | 2.23 | 0.65 | 1.44 |
| 104 | 9.35 | Mn 99% | 1.20 | 2.58 | 0.55 | 1.44 |
| 105 | 9.99 | Mn 99% | 2.21 | 2.02 | 0.35 | 1.53 |
| 106 | 10.05 | Mn 99% | 2.49 | 1.77 | 0.54 | 1.60 |
| 107 | 10.62 | Mn 99% | 2.22 | 1.94 | 0.63 | 1.60 |
| 108 | 10.77 | Mn 99% | 1.85 | 1.78 | 0.51 | 1.38 |

Over the whole mesh, with the branches numbered by frequency at each wave vector:

| Branch | Range (THz) | Mean γ | Its standard deviation | Heat capacity at 300 K (k) | Mostly |
| --- | --- | --- | --- | --- | --- |
| 1 | 0.21 to 0.97 | 3.87 | 3.08 | 0.999 | Th 79% |
| 2 | 0.28 to 1.17 | 5.70 | 7.24 | 0.998 | Th 79% |
| 3 | 0.51 to 1.37 | 3.41 | 3.18 | 0.997 | Th 77% |
| 4 | 0.84 to 1.46 | 1.70 | 0.79 | 0.996 | Th 78% |
| 5 | 0.97 to 1.59 | 1.76 | 0.59 | 0.995 | Th 78% |
| 6 | 1.26 to 1.77 | 1.49 | 0.70 | 0.995 | Th 79% |
| 7 | 1.39 to 1.82 | 1.27 | 0.63 | 0.994 | Th 77% |
| 8 | 1.51 to 1.93 | 1.50 | 0.46 | 0.993 | Th 74% |
| 9 | 1.64 to 2.08 | 1.62 | 0.41 | 0.993 | Th 72% |
| 10 | 1.78 to 2.21 | 1.55 | 0.44 | 0.992 | Th 63% |
| 11 | 1.83 to 2.26 | 1.38 | 0.34 | 0.991 | Th 56% |
| 12 | 1.93 to 2.34 | 1.35 | 0.27 | 0.990 | Th 58% |
| 13 | 2.00 to 2.39 | 1.43 | 0.30 | 0.990 | Th 58% |
| 14 | 2.08 to 2.44 | 1.42 | 0.36 | 0.989 | Th 58% |
| 15 | 2.15 to 2.53 | 1.53 | 0.30 | 0.988 | Th 57% |
| 16 | 2.25 to 2.56 | 1.48 | 0.34 | 0.988 | Th 57% |
| 17 | 2.29 to 2.61 | 1.38 | 0.28 | 0.987 | Th 54% |
| 18 | 2.36 to 2.64 | 1.28 | 0.24 | 0.987 | Th 47% |
| 19 | 2.41 to 2.71 | 1.16 | 0.27 | 0.986 | Re 48% |
| 20 | 2.48 to 2.79 | 1.17 | 0.17 | 0.985 | Re 55% |
| 21 | 2.53 to 2.81 | 1.19 | 0.18 | 0.985 | Re 56% |
| 22 | 2.58 to 2.88 | 1.25 | 0.16 | 0.984 | Re 61% |
| 23 | 2.65 to 2.93 | 1.29 | 0.16 | 0.983 | Re 67% |
| 24 | 2.72 to 2.97 | 1.32 | 0.16 | 0.983 | Re 69% |
| 25 | 2.80 to 3.02 | 1.36 | 0.17 | 0.982 | Re 69% |
| 26 | 2.87 to 3.06 | 1.37 | 0.19 | 0.981 | Re 71% |
| 27 | 2.94 to 3.11 | 1.35 | 0.10 | 0.981 | Re 76% |
| 28 | 2.98 to 3.17 | 1.42 | 0.13 | 0.980 | Re 77% |
| 29 | 3.03 to 3.19 | 1.45 | 0.17 | 0.979 | Re 75% |
| 30 | 3.08 to 3.25 | 1.38 | 0.14 | 0.979 | Re 75% |
| 31 | 3.16 to 3.28 | 1.38 | 0.15 | 0.978 | Re 76% |
| 32 | 3.20 to 3.33 | 1.47 | 0.19 | 0.977 | Re 75% |
| 33 | 3.28 to 3.37 | 1.45 | 0.14 | 0.977 | Re 78% |
| 34 | 3.31 to 3.41 | 1.40 | 0.15 | 0.976 | Re 80% |
| 35 | 3.39 to 3.46 | 1.42 | 0.16 | 0.975 | Re 80% |
| 36 | 3.43 to 3.50 | 1.38 | 0.14 | 0.975 | Re 76% |
| 37 | 3.47 to 3.54 | 1.42 | 0.14 | 0.974 | Re 77% |
| 38 | 3.51 to 3.60 | 1.39 | 0.17 | 0.973 | Re 77% |
| 39 | 3.56 to 3.63 | 1.42 | 0.13 | 0.973 | Re 75% |
| 40 | 3.61 to 3.68 | 1.44 | 0.12 | 0.972 | Re 72% |
| 41 | 3.65 to 3.72 | 1.40 | 0.12 | 0.972 | Re 72% |
| 42 | 3.68 to 3.76 | 1.47 | 0.09 | 0.971 | Re 75% |
| 43 | 3.72 to 3.79 | 1.39 | 0.11 | 0.970 | Re 76% |
| 44 | 3.77 to 3.83 | 1.43 | 0.14 | 0.970 | Re 76% |
| 45 | 3.80 to 3.86 | 1.37 | 0.12 | 0.969 | Re 77% |
| 46 | 3.83 to 3.94 | 1.38 | 0.11 | 0.969 | Re 77% |
| 47 | 3.88 to 3.98 | 1.42 | 0.15 | 0.968 | Re 75% |
| 48 | 3.92 to 4.01 | 1.38 | 0.12 | 0.967 | Re 74% |
| 49 | 3.95 to 4.09 | 1.21 | 0.44 | 0.966 | Re 62% |
| 50 | 4.03 to 4.16 | 1.35 | 0.19 | 0.965 | Re 73% |
| 51 | 4.08 to 4.30 | 1.50 | 0.13 | 0.964 | Re 76% |
| 52 | 4.18 to 4.36 | 1.21 | 0.13 | 0.962 | Re 64% |
| 53 | 4.21 to 4.51 | 1.29 | 0.24 | 0.960 | Re 49% |
| 54 | 4.28 to 4.58 | 0.89 | 0.54 | 0.958 | Mn 60% |
| 55 | 4.36 to 4.63 | 0.96 | 0.39 | 0.957 | Mn 55% |
| 56 | 4.40 to 4.72 | 1.00 | 0.26 | 0.956 | Mn 60% |
| 57 | 4.43 to 4.84 | 1.00 | 0.27 | 0.955 | Mn 65% |
| 58 | 4.50 to 4.90 | 1.04 | 0.17 | 0.954 | Mn 58% |
| 59 | 4.59 to 4.95 | 1.11 | 0.18 | 0.953 | Mn 56% |
| 60 | 4.62 to 5.07 | 1.26 | 0.19 | 0.951 | Mn 67% |
| 61 | 4.66 to 5.25 | 1.23 | 0.15 | 0.949 | Mn 70% |
| 62 | 4.70 to 5.35 | 1.30 | 0.10 | 0.947 | Mn 78% |
| 63 | 4.79 to 5.40 | 1.30 | 0.13 | 0.945 | Mn 83% |
| 64 | 4.80 to 5.46 | 1.30 | 0.15 | 0.944 | Mn 83% |
| 65 | 4.87 to 5.54 | 1.26 | 0.16 | 0.942 | Mn 83% |
| 66 | 5.18 to 5.58 | 1.28 | 0.10 | 0.940 | Mn 85% |
| 67 | 5.28 to 5.62 | 1.37 | 0.18 | 0.938 | Mn 88% |
| 68 | 5.39 to 5.66 | 1.29 | 0.13 | 0.937 | Mn 88% |
| 69 | 5.45 to 5.72 | 1.29 | 0.14 | 0.936 | Mn 91% |
| 70 | 5.54 to 5.85 | 1.23 | 0.17 | 0.934 | Mn 88% |
| 71 | 5.57 to 5.93 | 1.29 | 0.15 | 0.932 | Mn 89% |
| 72 | 5.60 to 6.02 | 1.36 | 0.09 | 0.931 | Mn 91% |
| 73 | 5.70 to 6.37 | 1.42 | 0.20 | 0.926 | Mn 90% |
| 74 | 5.77 to 6.49 | 1.35 | 0.07 | 0.924 | Mn 91% |
| 75 | 5.91 to 6.68 | 1.35 | 0.10 | 0.921 | Mn 91% |
| 76 | 6.08 to 6.76 | 1.40 | 0.06 | 0.918 | Mn 93% |
| 77 | 6.19 to 7.06 | 1.34 | 0.09 | 0.915 | Mn 92% |
| 78 | 6.27 to 7.12 | 1.31 | 0.09 | 0.912 | Mn 92% |
| 79 | 6.41 to 7.25 | 1.38 | 0.08 | 0.909 | Mn 92% |
| 80 | 6.45 to 7.31 | 1.34 | 0.12 | 0.906 | Mn 93% |
| 81 | 6.55 to 7.43 | 1.37 | 0.08 | 0.902 | Mn 93% |
| 82 | 6.71 to 7.50 | 1.36 | 0.10 | 0.899 | Mn 93% |
| 83 | 6.87 to 7.55 | 1.36 | 0.08 | 0.895 | Mn 93% |
| 84 | 6.99 to 7.63 | 1.34 | 0.10 | 0.893 | Mn 92% |
| 85 | 7.27 to 7.68 | 1.33 | 0.10 | 0.891 | Mn 93% |
| 86 | 7.30 to 7.71 | 1.42 | 0.09 | 0.889 | Mn 93% |
| 87 | 7.36 to 7.76 | 1.41 | 0.10 | 0.887 | Mn 94% |
| 88 | 7.38 to 7.79 | 1.46 | 0.11 | 0.885 | Mn 93% |
| 89 | 7.52 to 7.88 | 1.47 | 0.12 | 0.882 | Mn 93% |
| 90 | 7.63 to 7.93 | 1.36 | 0.11 | 0.880 | Mn 93% |
| 91 | 7.75 to 8.03 | 1.42 | 0.20 | 0.877 | Mn 93% |
| 92 | 7.87 to 8.08 | 1.34 | 0.19 | 0.875 | Mn 92% |
| 93 | 8.12 to 8.21 | 1.18 | 0.18 | 0.869 | Mn 93% |
| 94 | 8.17 to 8.35 | 1.57 | 0.15 | 0.866 | Mn 95% |
| 95 | 8.22 to 8.40 | 1.26 | 0.11 | 0.864 | Mn 93% |
| 96 | 8.31 to 8.57 | 1.54 | 0.24 | 0.862 | Mn 95% |
| 97 | 8.34 to 8.64 | 1.51 | 0.12 | 0.859 | Mn 95% |
| 98 | 8.36 to 8.67 | 1.61 | 0.11 | 0.857 | Mn 95% |
| 99 | 8.44 to 8.73 | 1.52 | 0.11 | 0.855 | Mn 95% |
| 100 | 8.57 to 8.85 | 1.56 | 0.12 | 0.852 | Mn 95% |
| 101 | 8.63 to 9.12 | 1.56 | 0.05 | 0.849 | Mn 95% |
| 102 | 8.72 to 9.34 | 1.53 | 0.06 | 0.845 | Mn 96% |
| 103 | 8.87 to 9.75 | 1.53 | 0.05 | 0.836 | Mn 98% |
| 104 | 8.97 to 10.08 | 1.50 | 0.03 | 0.829 | Mn 99% |
| 105 | 9.96 to 10.63 | 1.54 | 0.02 | 0.801 | Mn 99% |
| 106 | 10.06 to 10.73 | 1.58 | 0.04 | 0.796 | Mn 99% |
| 107 | 10.29 to 10.97 | 1.55 | 0.04 | 0.785 | Mn 99% |
| 108 | 10.38 to 11.07 | 1.43 | 0.06 | 0.781 | Mn 99% |

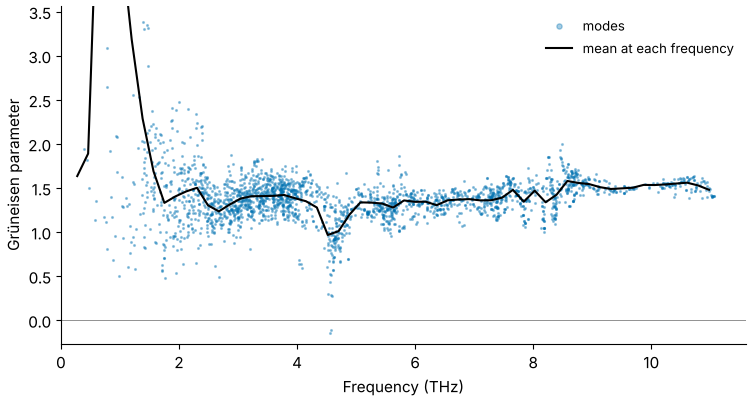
The volume Grüneisen parameters of 2,500 modes of ordering F3-1 picked at random from the mesh, of which 23 lie outside the plot. A positive one softens as the crystal swells. Modes with a negative one hold 0.2% of the heat capacity at 300 K.

#### Expansion to first order

Warming at a fixed cell builds up a thermal pressure, positive in compression, whose slope with temperature is Σ c·γᵢ/V over the modes, where c is a mode's heat capacity. Letting the cell yield turns that into α = S·Σ c·γ/V. At 300 K, Cv = 2.8147 k per atom and V = 15.901 Å³ per atom, so Cv/V = 2.4439 MPa/K.

| Direction | γ, weighted by heat capacity | Thermal pressure's slope (MPa/K) | α (10⁻⁶/K) |
| --- | --- | --- | --- |
| xx | 1.844 | 4.507 | 11.38 |
| yy | 1.681 | 4.108 | 8.26 |
| zz | 0.847 | 2.071 | 4.99 |
| yz | −0.156 | −0.380 | −11.84 |
| xz | −0.167 | −0.408 | −15.12 |
| xy | 0.036 | 0.088 | 2.98 |

The first three add up to a volume coefficient of 24.6×10⁻⁶/K, and the shears are engineering strains. The tensor's principal values are −1.9, 8.0, 18.6×10⁻⁶/K. Zero-point motion alone swells the static cell by 0.30% in volume. The heat capacity at constant pressure adds T·V·α·C·α, which is 0.0368 k per atom at 300 K.

| T (K) | γ = αBV/Cv | α along a (10⁻⁶/K) | along b | along c | α volume | Volume over the static one (%) | Cp (J/(K mol of atoms)) |
| --- | --- | --- | --- | --- | --- | --- | --- |
| 30 | 1.288 | 5.07 | −0.66 | 1.29 | 4.05 | 0.304 | 3.385 |
| 40 | 1.243 | 5.87 | 0.19 | 2.66 | 6.51 | 0.309 | 5.652 |
| 50 | 1.216 | 6.48 | 1.11 | 3.94 | 8.87 | 0.317 | 7.871 |
| 75 | 1.180 | 7.69 | 3.16 | 6.30 | 13.73 | 0.346 | 12.567 |
| 100 | 1.162 | 8.66 | 4.67 | 7.67 | 17.15 | 0.385 | 15.951 |
| 125 | 1.152 | 9.39 | 5.73 | 8.46 | 19.48 | 0.430 | 18.299 |
| 150 | 1.146 | 9.93 | 6.47 | 8.93 | 21.07 | 0.481 | 19.930 |
| 200 | 1.139 | 10.61 | 7.37 | 9.43 | 22.99 | 0.592 | 21.926 |
| 250 | 1.136 | 10.99 | 7.87 | 9.67 | 24.02 | 0.710 | 23.032 |
| 300 | 1.134 | 11.22 | 8.16 | 9.80 | 24.62 | 0.831 | 23.709 |
| 350 | 1.133 | 11.36 | 8.34 | 9.88 | 25.00 | 0.956 | 24.158 |
| 400 | 1.132 | 11.46 | 8.46 | 9.93 | 25.26 | 1.081 | 24.478 |
| 450 | 1.131 | 11.53 | 8.55 | 9.97 | 25.44 | 1.208 | 24.720 |
| 500 | 1.131 | 11.58 | 8.61 | 9.99 | 25.57 | 1.336 | 24.911 |
| 600 | 1.130 | 11.65 | 8.70 | 10.03 | 25.74 | 1.592 | 25.203 |
| 700 | 1.130 | 11.69 | 8.75 | 10.05 | 25.84 | 1.850 | 25.427 |
| 800 | 1.130 | 11.71 | 8.78 | 10.06 | 25.91 | 2.109 | 25.613 |
| 900 | 1.130 | 11.73 | 8.80 | 10.07 | 25.96 | 2.368 | 25.776 |
| 1000 | 1.129 | 11.75 | 8.82 | 10.08 | 25.99 | 2.628 | 25.926 |

Under 30 K the mesh is too coarse for the few modes that count.

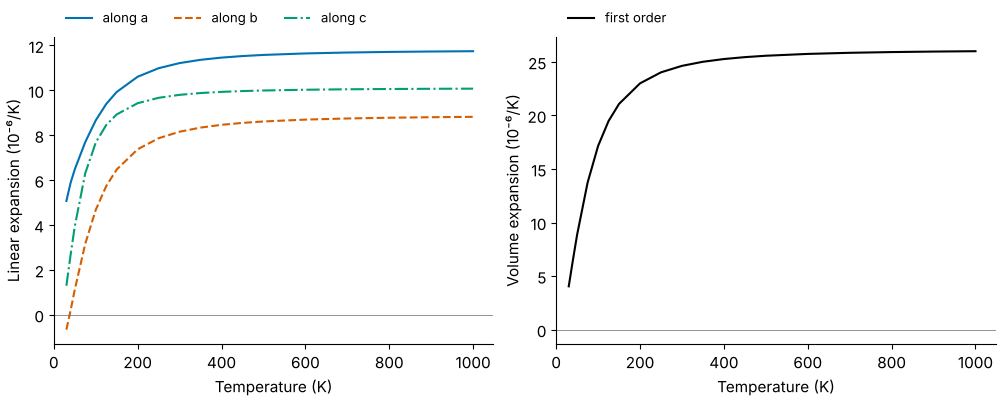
The coefficients of thermal expansion of ordering F3-1, along the conventional cell's axes to first order (left) and of its volume (right).

#### The quasi-harmonic approximation over volume

At each of these volumes the cell's shape and the atoms were relaxed in the static potential, and the phonons were calculated again. Energies are in meV per atom, the static one being measured from the static minimum.

| Change (%) | Volume (Å³/atom) | Static energy | Static pressure (GPa) | Lowest mode (THz) | Mean (THz) | Phonons' free energy at 0 K | 300 K | 600 K | 900 K | In the fit |
| --- | --- | --- | --- | --- | --- | --- | --- | --- | --- | --- |
| −3.5 | 15.344 | 7.79 | 4.800 | 0.64i | 5.199 | 32.25 | −22.24 | −155.89 | −329.14 | no |
| −2.0 | 15.583 | 2.36 | 2.497 | 0.22 | 5.124 | 31.79 | −23.45 | −158.40 | −333.06 | no |
| −1.0 | 15.742 | 0.58 | 1.184 | 0.22 | 5.045 | 31.30 | −25.07 | −161.54 | −337.73 | no |
| 0.0 | 15.901 | 0.00 | 0.000 | 0.21 | 4.989 | 30.95 | −26.02 | −163.36 | −340.44 | no |
| 1.0 | 16.060 | 0.54 | −1.083 | 0.21 | 4.937 | 30.63 | −26.95 | −165.14 | −343.10 | no |
| 2.0 | 16.219 | 2.13 | −2.097 | 0.16i | 4.881 | 30.28 | −28.03 | −167.19 | −346.11 | no |
| 3.5 | 16.458 | 6.30 | −3.441 | 0.17 | 4.808 | 29.82 | −29.42 | −169.89 | −350.17 | no |
| 5.0 | 16.696 | 12.19 | −4.386 | 0.17 | 4.761 | 29.53 | −30.24 | −171.48 | −352.53 | no |
| 7.0 | 17.014 | 21.82 | −5.258 | 0.61i | 4.719 | 29.28 | −30.75 | −172.22 | −353.44 | no |
| 9.5 | 17.412 | 35.58 | −6.189 | 1.59i | 4.651 | 28.90 | −30.89 | −171.75 | −352.13 | no |

Modes that are imaginary or under 0.1 THz are left out of the sums, and take their entropy with them. So the fit uses the longest run of volumes round the static one in which a real lowest mode keeps a third of its frequency, the share that is left out changes by under 0.05%, the cell relaxed, and the results lie on smooth curves.

Fewer than five volumes remain, or the least free energy lies outside them even at 0 K, so this route gives no value.

#### Error bars

The first-order calculation was repeated with a supercell of 216 atoms, a mesh of 10×6×4 and strains of ±1.0%. Its lowest mode is 0.26 THz. At 300 K the two runs give the following.

| Run | α along a (10⁻⁶/K) | along b | along c | α volume | γ = αBV/Cv | Static B (GPa) | Cp (J/(K mol of atoms)) | Entropy (J/(K mol of atoms)) |
| --- | --- | --- | --- | --- | --- | --- | --- | --- |
| Main | 11.22 | 8.16 | 9.80 | 24.62 | 1.13 | 112.54 | 23.71 | 34.93 |
| Repeated | 8.92 | 9.08 | 10.63 | 23.94 | 1.11 | 113.34 | 23.69 | 34.92 |

| Value | Source | Arithmetic | Change |
| --- | --- | --- | --- |
| Volume expansion, first order (10⁻⁶/K) | supercell, mesh and strain | 23.94 − 24.62 | −0.68 |
| Grüneisen parameter, αBV/Cv | supercell, mesh and strain | 1.11 − 1.13 | −0.02 |
| Cp (J/(K mol of atoms)) | supercell, mesh and strain | 23.69 − 23.71 | −0.02 |
| Cp (J/(K mol of atoms)) | the expansion's bar | 2 × 0.68/28.42 × 0.31, which is Cp − Cv; 28.42 is the sum of the principal expansions without their signs | 0.01 |
| Vibrational entropy (J/(K mol of atoms)) | supercell, mesh and strain | 34.92 − 34.93 | −0.01 |
| Static bulk modulus (GPa) | supercell, mesh and strain | 113.34 − 112.54 | 0.80 |

A value's bar is the root of the sum of the squares of its changes, and at least one in the last place that is printed.

### Ordering F3-3

The ordering (Cm, 36 atoms) was taken from DFT and relaxed again in PET-OMat, since phonons need a structure at rest in the forces that are used. Its volume went from 16.012 to 16.004 Å³ per atom, a change of −0.1%, and the furthest that an atom moved within the cell was 0.025 Å. The conventional cell is then a = 30.668, b = 4.637 and c = 8.187 Å, with α = 90.0°, β = 98.3° and γ = 90.0°.

The force constants come from moving each of the 36 atoms of the primitive cell by ±0.02 Å along three axes, in a supercell of 360 atoms whose shortest repeat is 18.8 Å. On a mesh of 14×8×4 wave vectors, which avoids Γ, the frequencies reach 10.90 THz and average 4.91 THz. The lowest is 0.22 THz, so none is imaginary.

The mesh's modes are spread as follows, per atom of the crystal. Each mode is divided among the elements by their shares of its kinetic energy.

| Frequency (THz) | All | Mn | Re | Th |
| --- | --- | --- | --- | --- |
| 0.00 to 0.36 | 0.0010 | 0.0002 | 0.0005 | 0.0003 |
| 0.36 to 0.73 | 0.0086 | 0.0016 | 0.0037 | 0.0032 |
| 0.73 to 1.09 | 0.0465 | 0.0025 | 0.0057 | 0.0384 |
| 1.09 to 1.45 | 0.0751 | 0.0036 | 0.0085 | 0.0631 |
| 1.45 to 1.82 | 0.0818 | 0.0054 | 0.0150 | 0.0614 |
| 1.82 to 2.18 | 0.1151 | 0.0086 | 0.0286 | 0.0779 |
| 2.18 to 2.54 | 0.1695 | 0.0115 | 0.0505 | 0.1075 |
| 2.54 to 2.91 | 0.1500 | 0.0143 | 0.0890 | 0.0467 |
| 2.91 to 3.27 | 0.2300 | 0.0249 | 0.1640 | 0.0411 |
| 3.27 to 3.63 | 0.2650 | 0.0369 | 0.1980 | 0.0301 |
| 3.63 to 4.00 | 0.1882 | 0.0273 | 0.1504 | 0.0106 |
| 4.00 to 4.36 | 0.1561 | 0.0556 | 0.0954 | 0.0052 |
| 4.36 to 4.72 | 0.1559 | 0.0961 | 0.0545 | 0.0054 |
| 4.72 to 5.09 | 0.1694 | 0.1175 | 0.0475 | 0.0044 |
| 5.09 to 5.45 | 0.0873 | 0.0723 | 0.0137 | 0.0013 |
| 5.45 to 5.81 | 0.1192 | 0.1065 | 0.0107 | 0.0020 |
| 5.81 to 6.18 | 0.0760 | 0.0694 | 0.0061 | 0.0005 |
| 6.18 to 6.54 | 0.0791 | 0.0706 | 0.0082 | 0.0003 |
| 6.54 to 6.90 | 0.0701 | 0.0613 | 0.0086 | 0.0002 |
| 6.90 to 7.27 | 0.1018 | 0.0940 | 0.0077 | 0.0001 |
| 7.27 to 7.63 | 0.1383 | 0.1283 | 0.0099 | 0.0001 |
| 7.63 to 7.99 | 0.0992 | 0.0919 | 0.0072 | 0.0001 |
| 7.99 to 8.36 | 0.0890 | 0.0835 | 0.0055 | 0.0000 |
| 8.36 to 8.72 | 0.1322 | 0.1241 | 0.0081 | 0.0000 |
| 8.72 to 9.08 | 0.0486 | 0.0468 | 0.0018 | 0.0000 |
| 9.08 to 9.45 | 0.0228 | 0.0225 | 0.0003 | 0.0000 |
| 9.45 to 9.81 | 0.0119 | 0.0118 | 0.0001 | 0.0000 |
| 9.81 to 10.17 | 0.0248 | 0.0246 | 0.0002 | 0.0000 |
| 10.17 to 10.54 | 0.0427 | 0.0423 | 0.0003 | 0.0000 |
| 10.54 to 10.90 | 0.0446 | 0.0441 | 0.0005 | 0.0000 |

#### Heat capacity and entropy

With x = hν/kT, a mode adds k·x²eˣ/(eˣ − 1)² to the heat capacity, k[x/(eˣ − 1) − ln(1 − e⁻ˣ)] to the entropy, and hν/2 + kT ln(1 − e⁻ˣ) to the free energy. These are averaged over the mesh, and given per atom. The mean square frequency is 29.98 THz², which corresponds to a Debye temperature of (h/k)·√(5⟨ν²⟩/3) = 339 K.

| T (K) | Free energy (meV) | Energy (meV) | Entropy (k) | Cv (k) | Cv (J/(g K)) |
| --- | --- | --- | --- | --- | --- |
| 0 | 30.47 | 30.47 | 0.0000 | 0.0000 | 0.0000 |
| 30 | 30.34 | 30.79 | 0.1733 | 0.4078 | 0.0264 |
| 40 | 30.13 | 31.26 | 0.3285 | 0.6861 | 0.0445 |
| 50 | 29.77 | 31.97 | 0.5112 | 0.9586 | 0.0622 |
| 75 | 28.13 | 34.68 | 1.0137 | 1.5297 | 0.0992 |
| 100 | 25.40 | 38.44 | 1.5128 | 1.9342 | 0.1254 |
| 125 | 21.64 | 42.92 | 1.9760 | 2.2105 | 0.1433 |
| 150 | 16.92 | 47.90 | 2.3969 | 2.3999 | 0.1556 |
| 200 | 4.98 | 58.78 | 3.1220 | 2.6271 | 0.1704 |
| 250 | −9.81 | 70.39 | 3.7226 | 2.7491 | 0.1783 |
| 300 | −26.97 | 82.40 | 4.2307 | 2.8208 | 0.1829 |
| 350 | −46.16 | 94.66 | 4.6692 | 2.8660 | 0.1859 |
| 400 | −67.13 | 107.08 | 5.0540 | 2.8962 | 0.1878 |
| 450 | −89.65 | 119.61 | 5.3964 | 2.9173 | 0.1892 |
| 500 | −113.58 | 132.21 | 5.7046 | 2.9326 | 0.1902 |
| 600 | −165.12 | 157.58 | 6.2412 | 2.9529 | 0.1915 |
| 700 | −220.92 | 183.08 | 6.6974 | 2.9652 | 0.1923 |
| 800 | −280.38 | 208.67 | 7.0939 | 2.9733 | 0.1928 |
| 900 | −343.05 | 234.32 | 7.4445 | 2.9789 | 0.1932 |
| 1000 | −408.57 | 260.00 | 7.7585 | 2.9828 | 0.1934 |

#### Stiffness

The cell was strained by ±0.6% in each of the six Voigt directions, with shears as engineering strains, and its atoms were relaxed each time. x, y and z are the Cartesian axes in which the conventional cell's unit vectors are a = (0.000, 0.142, −0.990), b = (1.000, 0.000, 0.000), c = (0.000, −1.000, 0.002). Stresses are in GPa, and positive in tension.

| Strain | xx | yy | zz | yz | xz | xy | Energy (meV/atom) | Largest shift (Å) |
| --- | --- | --- | --- | --- | --- | --- | --- | --- |
| +xx | 1.631 | 0.694 | 0.462 | 0.069 | 0.000 | −0.001 | 0.492 | 0.013 |
| −xx | −1.698 | −0.732 | −0.485 | −0.071 | 0.000 | 0.001 | 0.505 | 0.013 |
| +yy | 0.698 | 1.548 | 0.393 | −0.002 | −0.001 | 0.001 | 0.467 | 0.016 |
| −yy | −0.727 | −1.616 | −0.410 | 0.013 | 0.000 | −0.001 | 0.481 | 0.018 |
| +zz | 0.471 | 0.394 | 0.868 | 0.054 | −0.001 | 0.000 | 0.260 | 0.025 |
| −zz | −0.483 | −0.417 | −0.906 | −0.046 | 0.000 | 0.000 | 0.268 | 0.024 |
| +yz | 0.073 | −0.012 | 0.038 | 0.176 | −0.001 | −0.001 | 0.047 | 0.023 |
| −yz | −0.070 | 0.004 | −0.058 | −0.164 | 0.001 | 0.001 | 0.048 | 0.024 |
| +xz | 0.000 | −0.001 | 0.001 | −0.003 | 0.181 | 0.033 | 0.054 | 0.020 |
| −xz | 0.000 | 0.000 | 0.002 | −0.001 | −0.182 | −0.033 | 0.054 | 0.019 |
| +xy | −0.005 | −0.004 | −0.001 | −0.004 | 0.033 | 0.487 | 0.146 | 0.011 |
| −xy | −0.003 | −0.005 | −0.001 | −0.002 | −0.033 | −0.487 | 0.146 | 0.011 |

Each column of the stiffness is the difference between two such stresses over 0.012. So C₁₁ = (1.631 − (−1.698))/0.012 = 277.4 GPa. Making the matrix symmetric and giving it the relaxed structure's symmetry changes no entry by more than 0.4 GPa.

| C (GPa) | xx | yy | zz | yz | xz | xy |
| --- | --- | --- | --- | --- | --- | --- |
| xx | 277.4 | 118.8 | 79.2 | 11.8 | 0.0 | −0.2 |
| yy | 118.8 | 263.7 | 67.3 | −1.3 | −0.1 | 0.1 |
| zz | 79.2 | 67.3 | 147.8 | 8.2 | −0.1 | 0.1 |
| yz | 11.8 | −1.3 | 8.2 | 28.3 | −0.2 | −0.2 |
| xz | 0.0 | −0.1 | −0.1 | −0.2 | 30.3 | 5.5 |
| xy | −0.2 | 0.1 | 0.1 | −0.2 | 5.5 | 81.2 |

Its least eigenvalue is 27.1 GPa, so it resists every strain. Its inverse is the compliance S, and one over the sum of S's upper left nine entries is the static bulk modulus under even pressure, 117.5 GPa.

#### Grüneisen parameters

The force constants were calculated again in each of the twelve strained cells. A mode with eigenvector e and angular frequency ω then has γᵢ = −⟨e|∂D/∂εᵢ|e⟩/(2ω²) = −∂ln ω/∂εᵢ, where D is the dynamical matrix, and its volume parameter is the mean of γ along x, y and z. The optical modes at Γ are these. Modes within 0.005 THz share their mean.

| Mode | THz | Mostly | γ xx | γ yy | γ zz | γ volume |
| --- | --- | --- | --- | --- | --- | --- |
| 4 | 1.06 | Th 75% | −1.13 | 2.61 | 1.18 | 0.88 |
| 5 | 1.08 | Th 73% | 1.71 | −0.63 | −0.02 | 0.35 |
| 6 | 1.20 | Th 69% | 0.62 | 1.19 | −0.05 | 0.59 |
| 7 | 1.29 | Th 65% | 1.71 | 1.15 | 1.47 | 1.44 |
| 8 | 1.66 | Th 90% | 1.79 | 1.78 | 1.14 | 1.57 |
| 9 | 1.81 | Th 61% | −0.44 | 0.98 | 0.16 | 0.24 |
| 10 | 1.87 | Th 56% | 0.95 | 0.27 | 1.04 | 0.76 |
| 11 | 1.96 | Th 86% | −0.15 | 1.01 | 1.18 | 0.68 |
| 12 | 2.01 | Th 84% | 1.72 | 1.25 | 0.15 | 1.04 |
| 13 | 2.08 | Th 51% | 1.42 | 1.12 | 0.97 | 1.17 |
| 14 | 2.13 | Th 81% | 1.34 | 1.23 | 2.06 | 1.54 |
| 15 | 2.23 | Th 73% | 0.40 | 1.93 | −0.23 | 0.70 |
| 16 | 2.26 | Th 82% | 0.65 | 1.05 | 0.80 | 0.83 |
| 17 | 2.32 | Th 81% | 1.48 | 1.90 | 0.65 | 1.34 |
| 18 | 2.36 | Re 47% | 0.39 | 1.43 | 2.30 | 1.37 |
| 19 | 2.45 | Th 69% | −0.04 | 2.25 | 1.70 | 1.31 |
| 20 | 2.55 | Th 80% | 1.15 | 1.79 | 1.32 | 1.42 |
| 21 | 2.63 | Th 47% | 0.94 | 2.14 | 1.97 | 1.68 |
| 22 | 2.71 | Re 72% | 0.71 | 2.51 | 0.68 | 1.30 |
| 23 | 2.78 | Re 79% | 0.76 | 3.17 | 0.66 | 1.53 |
| 24 | 2.87 | Re 54% | 0.01 | −0.03 | 0.88 | 0.29 |
| 25 | 2.90 | Re 46% | 0.44 | 2.33 | 0.47 | 1.08 |
| 26 | 2.97 | Re 84% | 1.84 | 0.97 | 0.57 | 1.13 |
| 27 | 3.03 | Re 75% | 0.64 | 2.77 | 0.91 | 1.44 |
| 28 | 3.08 | Re 86% | 0.82 | 1.98 | 0.45 | 1.08 |
| 29 | 3.08 | Re 87% | 2.12 | 1.47 | 0.63 | 1.40 |
| 30 | 3.10 | Re 85% | 2.24 | 0.97 | 0.53 | 1.24 |
| 31 | 3.13 | Re 49% | 0.60 | 2.03 | 0.99 | 1.21 |
| 32 | 3.21 | Re 63% | 1.48 | 2.28 | 0.69 | 1.48 |
| 33 | 3.21 | Re 78% | 1.48 | 2.28 | 0.69 | 1.48 |
| 34 | 3.28 | Re 43% | 1.14 | 2.50 | 0.43 | 1.36 |
| 35 | 3.31 | Re 76% | 1.02 | 1.57 | 0.46 | 1.02 |
| 36 | 3.40 | Re 41% | 0.91 | 1.11 | 0.62 | 0.88 |
| 37 | 3.51 | Re 92% | 3.43 | 1.15 | 0.53 | 1.70 |
| 38 | 3.55 | Re 82% | 2.59 | 1.82 | 0.89 | 1.76 |
| 39 | 3.55 | Re 83% | 2.59 | 1.82 | 0.89 | 1.76 |
| 40 | 3.57 | Re 86% | 1.55 | 3.34 | 0.73 | 1.87 |
| 41 | 3.64 | Re 84% | 0.79 | 3.87 | 0.71 | 1.79 |
| 42 | 3.70 | Re 64% | 1.10 | 1.54 | 1.77 | 1.47 |
| 43 | 3.74 | Re 80% | 3.72 | 1.39 | 0.65 | 1.92 |
| 44 | 3.76 | Re 77% | 0.72 | 1.46 | 1.00 | 1.06 |
| 45 | 3.77 | Re 66% | 0.96 | 2.29 | 1.04 | 1.43 |
| 46 | 3.86 | Re 80% | 0.87 | 1.93 | 0.97 | 1.26 |
| 47 | 3.94 | Re 72% | 0.44 | 1.23 | 0.80 | 0.83 |
| 48 | 3.96 | Re 64% | 2.93 | 1.84 | 0.69 | 1.82 |
| 49 | 3.99 | Mn 54% | 0.97 | 3.19 | 0.94 | 1.70 |
| 50 | 4.01 | Re 68% | 2.57 | 1.11 | 0.97 | 1.55 |
| 51 | 4.14 | Mn 63% | 2.53 | 1.33 | 0.91 | 1.59 |
| 52 | 4.16 | Mn 49% | 0.77 | 1.83 | 1.09 | 1.23 |
| 53 | 4.22 | Mn 77% | 2.48 | 2.05 | 0.92 | 1.82 |
| 54 | 4.26 | Re 57% | 1.26 | 1.65 | 0.94 | 1.29 |
| 55 | 4.27 | Re 57% | 1.95 | 1.44 | 0.82 | 1.40 |
| 56 | 4.30 | Mn 87% | 2.23 | 1.63 | 0.61 | 1.49 |
| 57 | 4.35 | Re 77% | 0.76 | 2.57 | 0.86 | 1.40 |
| 58 | 4.40 | Mn 54% | 0.86 | 2.29 | 1.21 | 1.45 |
| 59 | 4.52 | Mn 85% | 1.72 | 0.93 | 0.51 | 1.05 |
| 60 | 4.57 | Mn 72% | 2.06 | 1.39 | 0.62 | 1.35 |
| 61 | 4.60 | Mn 84% | 1.98 | 1.88 | 0.91 | 1.59 |
| 62 | 4.65 | Mn 55% | 0.81 | 1.84 | 1.20 | 1.28 |
| 63 | 4.69 | Mn 55% | 0.90 | 2.09 | 1.21 | 1.40 |
| 64 | 4.78 | Re 78% | 0.40 | 1.12 | 1.41 | 0.97 |
| 65 | 4.88 | Mn 77% | 0.65 | 1.57 | 0.45 | 0.89 |
| 66 | 4.91 | Mn 86% | 1.88 | 0.72 | 0.97 | 1.19 |
| 67 | 4.95 | Mn 70% | 0.61 | 1.63 | 0.42 | 0.89 |
| 68 | 4.98 | Mn 91% | 1.79 | 1.04 | 1.11 | 1.31 |
| 69 | 5.07 | Re 71% | 0.51 | 1.18 | 1.16 | 0.95 |
| 70 | 5.13 | Mn 66% | 1.00 | 1.70 | 0.97 | 1.23 |
| 71 | 5.13 | Mn 92% | 2.06 | 0.94 | 0.81 | 1.27 |
| 72 | 5.46 | Mn 92% | 1.82 | 1.00 | 1.13 | 1.32 |
| 73 | 5.60 | Mn 84% | −0.02 | −0.60 | −0.25 | −0.29 |
| 74 | 5.72 | Mn 89% | 1.05 | 1.76 | 0.61 | 1.14 |
| 75 | 5.82 | Mn 95% | 1.96 | 1.23 | 0.68 | 1.29 |
| 76 | 6.06 | Mn 90% | 0.99 | 1.70 | 0.98 | 1.22 |
| 77 | 6.14 | Mn 92% | 0.96 | 2.17 | 0.76 | 1.30 |
| 78 | 6.31 | Mn 87% | 0.83 | 1.01 | 0.81 | 0.89 |
| 79 | 6.42 | Mn 87% | 2.08 | 0.70 | 0.67 | 1.15 |
| 80 | 6.77 | Mn 85% | 0.55 | 0.27 | 0.66 | 0.49 |
| 81 | 6.96 | Mn 87% | 0.63 | 1.64 | 0.94 | 1.07 |
| 82 | 7.16 | Mn 95% | 2.18 | 1.06 | 0.87 | 1.37 |
| 83 | 7.22 | Mn 93% | 2.09 | 1.43 | 0.95 | 1.49 |
| 84 | 7.23 | Mn 94% | 1.20 | 1.83 | 0.81 | 1.28 |
| 85 | 7.30 | Mn 92% | 2.38 | 1.31 | 0.58 | 1.42 |
| 86 | 7.33 | Mn 96% | 1.08 | 1.91 | 0.81 | 1.27 |
| 87 | 7.53 | Mn 92% | 2.66 | 1.62 | 0.41 | 1.56 |
| 88 | 7.58 | Mn 93% | 0.70 | 0.95 | 1.26 | 0.97 |
| 89 | 7.64 | Mn 95% | 2.30 | 1.68 | 0.59 | 1.52 |
| 90 | 7.74 | Mn 93% | 1.35 | 3.12 | 0.47 | 1.65 |
| 91 | 7.76 | Mn 91% | 1.51 | 1.40 | 0.78 | 1.23 |
| 92 | 7.86 | Mn 94% | 1.08 | 1.48 | 1.08 | 1.21 |
| 93 | 7.90 | Mn 95% | 1.37 | 2.62 | 0.53 | 1.51 |
| 94 | 8.01 | Mn 95% | 2.21 | 1.85 | 0.54 | 1.53 |
| 95 | 8.09 | Mn 93% | 1.78 | 2.04 | 0.62 | 1.48 |
| 96 | 8.11 | Mn 93% | 1.89 | 1.90 | 0.61 | 1.47 |
| 97 | 8.24 | Mn 92% | 0.86 | 1.29 | 1.02 | 1.06 |
| 98 | 8.33 | Mn 92% | 1.43 | 2.05 | 0.93 | 1.47 |
| 99 | 8.42 | Mn 91% | 2.50 | 1.75 | 0.61 | 1.62 |
| 100 | 8.43 | Mn 92% | 1.67 | 1.89 | 0.84 | 1.47 |
| 101 | 8.49 | Mn 92% | 1.51 | 1.90 | 0.86 | 1.42 |
| 102 | 8.61 | Mn 90% | 2.31 | 1.83 | 0.64 | 1.60 |
| 103 | 8.91 | Mn 98% | 1.47 | 2.23 | 0.65 | 1.45 |
| 104 | 9.17 | Mn 100% | 1.23 | 2.59 | 0.60 | 1.47 |
| 105 | 9.85 | Mn 99% | 2.30 | 2.09 | 0.57 | 1.65 |
| 106 | 10.01 | Mn 99% | 2.09 | 1.59 | 0.67 | 1.45 |
| 107 | 10.37 | Mn 99% | 1.97 | 1.74 | 0.81 | 1.51 |
| 108 | 10.62 | Mn 98% | 2.04 | 1.69 | 0.72 | 1.48 |

Over the whole mesh, with the branches numbered by frequency at each wave vector:

| Branch | Range (THz) | Mean γ | Its standard deviation | Heat capacity at 300 K (k) | Mostly |
| --- | --- | --- | --- | --- | --- |
| 1 | 0.22 to 1.00 | −0.05 | 0.78 | 0.998 | Th 79% |
| 2 | 0.27 to 1.15 | −2.89 | 4.15 | 0.998 | Th 79% |
| 3 | 0.50 to 1.29 | −0.39 | 1.95 | 0.997 | Th 84% |
| 4 | 0.86 to 1.37 | −0.49 | 2.93 | 0.997 | Th 85% |
| 5 | 0.99 to 1.63 | 0.73 | 0.33 | 0.995 | Th 78% |
| 6 | 1.22 to 1.81 | −0.09 | 1.07 | 0.995 | Th 74% |
| 7 | 1.32 to 1.89 | 0.07 | 0.95 | 0.994 | Th 75% |
| 8 | 1.62 to 2.05 | 1.10 | 0.66 | 0.993 | Th 79% |
| 9 | 1.70 to 2.21 | 0.93 | 0.39 | 0.992 | Th 69% |
| 10 | 1.78 to 2.25 | 0.93 | 0.38 | 0.992 | Th 67% |
| 11 | 1.81 to 2.27 | 0.85 | 0.54 | 0.991 | Th 69% |
| 12 | 1.89 to 2.31 | 1.04 | 0.50 | 0.990 | Th 67% |
| 13 | 2.00 to 2.38 | 1.05 | 0.36 | 0.990 | Th 62% |
| 14 | 2.06 to 2.45 | 0.94 | 0.46 | 0.989 | Th 60% |
| 15 | 2.15 to 2.49 | 1.13 | 0.31 | 0.988 | Th 63% |
| 16 | 2.24 to 2.52 | 1.15 | 0.26 | 0.988 | Th 58% |
| 17 | 2.30 to 2.60 | 1.30 | 0.27 | 0.987 | Th 57% |
| 18 | 2.36 to 2.68 | 1.15 | 0.21 | 0.986 | Th 51% |
| 19 | 2.44 to 2.71 | 1.21 | 0.22 | 0.986 | Th 51% |
| 20 | 2.49 to 2.77 | 1.08 | 0.26 | 0.985 | Re 51% |
| 21 | 2.56 to 2.86 | 0.96 | 0.31 | 0.984 | Re 63% |
| 22 | 2.58 to 2.92 | 1.03 | 0.22 | 0.984 | Re 65% |
| 23 | 2.64 to 2.94 | 1.16 | 0.26 | 0.983 | Re 65% |
| 24 | 2.81 to 2.98 | 0.98 | 0.24 | 0.982 | Re 63% |
| 25 | 2.86 to 3.03 | 1.14 | 0.21 | 0.982 | Re 61% |
| 26 | 2.91 to 3.09 | 1.22 | 0.20 | 0.981 | Re 72% |
| 27 | 2.95 to 3.13 | 1.37 | 0.17 | 0.980 | Re 76% |
| 28 | 3.04 to 3.17 | 1.38 | 0.16 | 0.980 | Re 75% |
| 29 | 3.08 to 3.20 | 1.34 | 0.14 | 0.979 | Re 75% |
| 30 | 3.10 to 3.26 | 1.35 | 0.12 | 0.979 | Re 75% |
| 31 | 3.13 to 3.29 | 1.35 | 0.14 | 0.978 | Re 76% |
| 32 | 3.19 to 3.33 | 1.44 | 0.15 | 0.978 | Re 70% |
| 33 | 3.24 to 3.36 | 1.47 | 0.14 | 0.977 | Re 71% |
| 34 | 3.27 to 3.39 | 1.38 | 0.16 | 0.977 | Re 71% |
| 35 | 3.31 to 3.42 | 1.41 | 0.15 | 0.976 | Re 72% |
| 36 | 3.36 to 3.45 | 1.33 | 0.19 | 0.975 | Re 73% |
| 37 | 3.40 to 3.49 | 1.35 | 0.17 | 0.975 | Re 74% |
| 38 | 3.44 to 3.54 | 1.38 | 0.13 | 0.974 | Re 76% |
| 39 | 3.50 to 3.57 | 1.42 | 0.17 | 0.974 | Re 77% |
| 40 | 3.54 to 3.61 | 1.55 | 0.18 | 0.973 | Re 79% |
| 41 | 3.58 to 3.64 | 1.63 | 0.13 | 0.973 | Re 77% |
| 42 | 3.61 to 3.71 | 1.41 | 0.13 | 0.972 | Re 76% |
| 43 | 3.70 to 3.75 | 1.42 | 0.18 | 0.971 | Re 77% |
| 44 | 3.74 to 3.82 | 1.51 | 0.12 | 0.970 | Re 79% |
| 45 | 3.78 to 3.85 | 1.49 | 0.15 | 0.969 | Re 83% |
| 46 | 3.83 to 3.88 | 1.39 | 0.14 | 0.969 | Re 81% |
| 47 | 3.87 to 3.94 | 1.45 | 0.14 | 0.968 | Re 82% |
| 48 | 3.92 to 4.00 | 1.47 | 0.13 | 0.967 | Re 80% |
| 49 | 3.99 to 4.11 | 1.45 | 0.06 | 0.966 | Re 74% |
| 50 | 4.03 to 4.14 | 1.48 | 0.18 | 0.965 | Re 71% |
| 51 | 4.13 to 4.22 | 1.37 | 0.10 | 0.964 | Re 55% |
| 52 | 4.17 to 4.32 | 1.26 | 0.13 | 0.962 | Re 64% |
| 53 | 4.23 to 4.40 | 1.36 | 0.13 | 0.961 | Re 49% |
| 54 | 4.25 to 4.46 | 1.29 | 0.12 | 0.960 | Mn 55% |
| 55 | 4.28 to 4.55 | 1.25 | 0.14 | 0.959 | Mn 55% |
| 56 | 4.32 to 4.67 | 1.34 | 0.14 | 0.958 | Mn 63% |
| 57 | 4.36 to 4.71 | 1.27 | 0.14 | 0.956 | Mn 64% |
| 58 | 4.42 to 4.76 | 1.27 | 0.13 | 0.956 | Mn 66% |
| 59 | 4.55 to 4.80 | 1.26 | 0.11 | 0.954 | Mn 62% |
| 60 | 4.58 to 4.91 | 1.28 | 0.09 | 0.953 | Mn 65% |
| 61 | 4.62 to 4.94 | 1.24 | 0.11 | 0.952 | Mn 66% |
| 62 | 4.67 to 5.06 | 1.18 | 0.09 | 0.951 | Mn 69% |
| 63 | 4.69 to 5.07 | 1.16 | 0.13 | 0.950 | Mn 72% |
| 64 | 4.78 to 5.21 | 1.17 | 0.09 | 0.949 | Mn 71% |
| 65 | 4.88 to 5.29 | 1.16 | 0.14 | 0.947 | Mn 75% |
| 66 | 4.91 to 5.35 | 1.19 | 0.12 | 0.946 | Mn 82% |
| 67 | 4.96 to 5.51 | 1.10 | 0.50 | 0.944 | Mn 82% |
| 68 | 5.00 to 5.56 | 1.00 | 0.54 | 0.941 | Mn 86% |
| 69 | 5.07 to 5.66 | 0.78 | 0.66 | 0.939 | Mn 83% |
| 70 | 5.13 to 5.74 | 1.32 | 0.10 | 0.937 | Mn 88% |
| 71 | 5.14 to 5.85 | 1.18 | 0.27 | 0.936 | Mn 88% |
| 72 | 5.47 to 6.13 | 0.99 | 0.55 | 0.932 | Mn 90% |
| 73 | 5.58 to 6.16 | 0.96 | 0.58 | 0.930 | Mn 90% |
| 74 | 5.72 to 6.30 | 1.23 | 0.09 | 0.927 | Mn 91% |
| 75 | 5.78 to 6.48 | 1.31 | 0.07 | 0.925 | Mn 92% |
| 76 | 5.94 to 6.76 | 1.27 | 0.22 | 0.921 | Mn 90% |
| 77 | 6.07 to 6.90 | 1.27 | 0.21 | 0.919 | Mn 89% |
| 78 | 6.13 to 7.11 | 1.19 | 0.25 | 0.916 | Mn 89% |
| 79 | 6.21 to 7.18 | 1.25 | 0.17 | 0.913 | Mn 90% |
| 80 | 6.33 to 7.20 | 1.07 | 0.37 | 0.909 | Mn 89% |
| 81 | 6.45 to 7.28 | 1.17 | 0.25 | 0.906 | Mn 90% |
| 82 | 6.53 to 7.33 | 1.09 | 0.36 | 0.902 | Mn 89% |
| 83 | 6.66 to 7.39 | 1.29 | 0.13 | 0.899 | Mn 91% |
| 84 | 6.84 to 7.42 | 1.32 | 0.23 | 0.897 | Mn 92% |
| 85 | 7.02 to 7.44 | 1.40 | 0.09 | 0.895 | Mn 93% |
| 86 | 7.21 to 7.51 | 1.38 | 0.11 | 0.893 | Mn 93% |
| 87 | 7.25 to 7.57 | 1.34 | 0.13 | 0.891 | Mn 92% |
| 88 | 7.30 to 7.69 | 1.36 | 0.09 | 0.889 | Mn 93% |
| 89 | 7.36 to 7.76 | 1.31 | 0.13 | 0.887 | Mn 93% |
| 90 | 7.39 to 7.81 | 1.36 | 0.16 | 0.885 | Mn 93% |
| 91 | 7.60 to 7.88 | 1.26 | 0.16 | 0.882 | Mn 93% |
| 92 | 7.70 to 7.92 | 1.27 | 0.18 | 0.880 | Mn 92% |
| 93 | 7.87 to 7.99 | 1.17 | 0.13 | 0.876 | Mn 93% |
| 94 | 8.04 to 8.21 | 1.42 | 0.05 | 0.870 | Mn 94% |
| 95 | 8.09 to 8.29 | 1.29 | 0.13 | 0.868 | Mn 94% |
| 96 | 8.16 to 8.41 | 1.30 | 0.13 | 0.865 | Mn 93% |
| 97 | 8.24 to 8.51 | 1.47 | 0.12 | 0.862 | Mn 94% |
| 98 | 8.33 to 8.56 | 1.48 | 0.11 | 0.860 | Mn 94% |
| 99 | 8.38 to 8.64 | 1.50 | 0.09 | 0.858 | Mn 94% |
| 100 | 8.44 to 8.69 | 1.54 | 0.13 | 0.857 | Mn 94% |
| 101 | 8.50 to 8.95 | 1.57 | 0.07 | 0.853 | Mn 95% |
| 102 | 8.62 to 9.20 | 1.55 | 0.05 | 0.849 | Mn 95% |
| 103 | 8.72 to 9.53 | 1.54 | 0.05 | 0.841 | Mn 97% |
| 104 | 8.85 to 9.85 | 1.53 | 0.03 | 0.834 | Mn 99% |
| 105 | 9.78 to 10.40 | 1.66 | 0.03 | 0.807 | Mn 99% |
| 106 | 9.94 to 10.64 | 1.48 | 0.01 | 0.800 | Mn 99% |
| 107 | 10.06 to 10.71 | 1.49 | 0.02 | 0.793 | Mn 99% |
| 108 | 10.20 to 10.90 | 1.53 | 0.03 | 0.788 | Mn 99% |

#### Expansion to first order

Warming at a fixed cell builds up a thermal pressure, positive in compression, whose slope with temperature is Σ c·γᵢ/V over the modes, where c is a mode's heat capacity. Letting the cell yield turns that into α = S·Σ c·γ/V. At 300 K, Cv = 2.8208 k per atom and V = 16.004 Å³ per atom, so Cv/V = 2.4335 MPa/K.

| Direction | γ, weighted by heat capacity | Thermal pressure's slope (MPa/K) | α (10⁻⁶/K) |
| --- | --- | --- | --- |
| xx | 1.073 | 2.611 | 2.89 |
| yy | 1.624 | 3.952 | 11.98 |
| zz | 0.783 | 1.906 | 6.49 |
| yz | −0.096 | −0.233 | −10.77 |
| xz | 0.015 | 0.037 | 1.28 |
| xy | −0.005 | −0.013 | −0.29 |

The first three add up to a volume coefficient of 21.4×10⁻⁶/K, and the shears are engineering strains. The tensor's principal values are 2.5, 3.5, 15.3×10⁻⁶/K. Zero-point motion alone swells the static cell by 0.28% in volume. The heat capacity at constant pressure adds T·V·α·C·α, which is 0.0243 k per atom at 300 K.

| T (K) | γ = αBV/Cv | α along a (10⁻⁶/K) | along b | along c | α volume | Volume over the static one (%) | Cp (J/(K mol of atoms)) |
| --- | --- | --- | --- | --- | --- | --- | --- |
| 30 | 0.840 | 2.99 | −1.53 | 2.04 | 2.52 | 0.278 | 3.392 |
| 40 | 0.923 | 4.01 | −1.51 | 3.33 | 4.65 | 0.282 | 5.707 |
| 50 | 0.963 | 4.81 | −1.26 | 4.53 | 6.77 | 0.288 | 7.975 |
| 75 | 1.001 | 6.13 | −0.34 | 6.90 | 11.24 | 0.310 | 12.734 |
| 100 | 1.014 | 6.88 | 0.54 | 8.51 | 14.40 | 0.343 | 16.114 |
| 125 | 1.021 | 7.32 | 1.21 | 9.60 | 16.56 | 0.382 | 18.431 |
| 150 | 1.024 | 7.59 | 1.71 | 10.34 | 18.05 | 0.425 | 20.027 |
| 200 | 1.028 | 7.89 | 2.33 | 11.24 | 19.83 | 0.520 | 21.959 |
| 250 | 1.030 | 8.03 | 2.68 | 11.72 | 20.79 | 0.622 | 23.017 |
| 300 | 1.031 | 8.12 | 2.88 | 12.00 | 21.36 | 0.727 | 23.655 |
| 350 | 1.032 | 8.17 | 3.02 | 12.18 | 21.71 | 0.835 | 24.072 |
| 400 | 1.033 | 8.20 | 3.11 | 12.30 | 21.95 | 0.944 | 24.364 |
| 450 | 1.033 | 8.22 | 3.17 | 12.38 | 22.12 | 1.055 | 24.580 |
| 500 | 1.033 | 8.24 | 3.21 | 12.44 | 22.24 | 1.165 | 24.748 |
| 600 | 1.033 | 8.26 | 3.27 | 12.52 | 22.40 | 1.389 | 24.995 |
| 700 | 1.033 | 8.27 | 3.31 | 12.57 | 22.49 | 1.613 | 25.176 |
| 800 | 1.034 | 8.28 | 3.33 | 12.60 | 22.56 | 1.839 | 25.321 |
| 900 | 1.034 | 8.29 | 3.35 | 12.63 | 22.60 | 2.064 | 25.445 |
| 1000 | 1.034 | 8.29 | 3.36 | 12.64 | 22.63 | 2.291 | 25.555 |

Under 30 K the mesh is too coarse for the few modes that count.

#### The quasi-harmonic approximation over volume

At each of these volumes the cell's shape and the atoms were relaxed in the static potential, and the phonons were calculated again. Energies are in meV per atom, the static one being measured from the static minimum.

| Change (%) | Volume (Å³/atom) | Static energy | Static pressure (GPa) | Lowest mode (THz) | Mean (THz) | Phonons' free energy at 0 K | 300 K | 600 K | 900 K | In the fit |
| --- | --- | --- | --- | --- | --- | --- | --- | --- | --- | --- |
| −3.5 | 15.444 | 7.51 | 4.409 | 0.24 | 5.089 | 31.57 | −24.12 | −159.69 | −334.98 | yes |
| −2.0 | 15.684 | 2.42 | 2.426 | 0.22 | 5.009 | 31.08 | −25.39 | −162.11 | −338.58 | yes |
| −1.0 | 15.844 | 0.60 | 1.230 | 0.24 | 4.968 | 30.82 | −25.95 | −163.16 | −340.13 | yes |
| 0.0 | 16.004 | 0.00 | 0.000 | 0.22 | 4.911 | 30.47 | −26.97 | −165.12 | −343.05 | yes |
| 1.0 | 16.164 | 0.57 | −1.140 | 0.22 | 4.860 | 30.15 | −27.78 | −166.67 | −345.34 | yes |
| 2.0 | 16.324 | 2.23 | −2.157 | 0.21 | 4.809 | 29.83 | −28.80 | −168.63 | −348.28 | yes |
| 3.5 | 16.564 | 6.40 | −3.286 | 0.17 | 4.746 | 29.44 | −30.07 | −171.09 | −351.94 | no |
| 5.0 | 16.804 | 12.02 | −4.161 | 1.21i | 4.700 | 29.18 | −30.21 | −170.90 | −351.26 | no |
| 7.0 | 17.124 | 21.04 | −4.822 | 0.51i | 4.680 | 29.04 | −31.05 | −172.67 | −354.04 | no |
| 9.5 | 17.524 | 32.49 | −3.835 | 0.18i | 4.822 | 29.92 | −28.12 | −167.22 | −346.14 | no |

Modes that are imaginary or under 0.1 THz are left out of the sums, and take their entropy with them. So the fit uses the longest run of volumes round the static one in which a real lowest mode keeps a third of its frequency, the share that is left out changes by under 0.05%, the cell relaxed, and the results lie on smooth curves.

The static energy is fitted by a third-order Birch–Murnaghan curve, which gives the calculated pressures within 0.06 GPa, and the phonons' free energy by a parabola, which misses it at 300 K by at most 0.127 meV per atom. Their sum F is least at the equilibrium volume. There B = V·∂²F/∂V², α = (∂s/∂V)/B with s the entropy, and Cp = Cv + T·V·B·α².

| T (K) | Volume (Å³/atom) | B (GPa) | α volume (10⁻⁶/K) | The same to first order | Cp (J/(K mol of atoms)) |
| --- | --- | --- | --- | --- | --- |
| 0 | 16.0498 | 114.6 | 0.0 | 0.0 | 0.000 |
| 50 | 16.0524 | 114.1 | 8.5 | 6.8 | 8.005 |
| 75 | 16.0568 | 113.7 | 13.2 | 11.2 | 12.772 |
| 100 | 16.0627 | 113.1 | 16.5 | 14.4 | 16.152 |
| 125 | 16.0698 | 112.5 | 18.9 | 16.6 | 18.466 |
| 150 | 16.0779 | 111.9 | 20.6 | 18.0 | 20.059 |
| 200 | 16.0953 | 110.6 | 22.8 | 19.8 | 21.985 |
| 250 | 16.1144 | 109.3 | 24.3 | 20.8 | 23.040 |
| 300 | 16.1345 | 108.0 | 25.4 | 21.4 | 23.678 |
| 350 | 16.1552 | 106.7 | 26.3 | 21.7 | 24.100 |
| 400 | 16.1767 | 105.3 | 27.1 | 22.0 | 24.399 |
| 450 | 16.1989 | 103.9 | 27.8 | 22.1 | 24.626 |
| 500 | 16.2218 | 102.5 | 28.6 | 22.2 | 24.807 |
| 600 | 16.2696 | 99.7 | 30.1 | 22.4 | 25.094 |
| 700 | 16.3198 | 96.9 | 31.6 | 22.5 | 25.331 |

By 800 K the least free energy has left the volumes in the fit, and no value is given.

#### Error bars

The first-order calculation was repeated with a supercell of 216 atoms, a mesh of 10×6×4 and strains of ±1.0%. Its lowest mode is 0.26 THz. At 300 K the two runs give the following.

| Run | α along a (10⁻⁶/K) | along b | along c | α volume | γ = αBV/Cv | Static B (GPa) | Cp (J/(K mol of atoms)) | Entropy (J/(K mol of atoms)) |
| --- | --- | --- | --- | --- | --- | --- | --- | --- |
| Main | 8.12 | 2.88 | 12.00 | 21.36 | 1.03 | 117.53 | 23.65 | 35.18 |
| Repeated | 5.82 | 1.53 | 12.72 | 20.29 | 0.97 | 116.12 | 23.64 | 35.17 |

The fit over volume was repeated without an outer volume.

| Fit | B (GPa) | α volume (10⁻⁶/K) |
| --- | --- | --- |
| All volumes | 107.99 | 25.36 |
| Without the smallest | 101.50 | 28.04 |
| Without the largest | 112.18 | 23.05 |

| Value | Source | Arithmetic | Change |
| --- | --- | --- | --- |
| Volume expansion, first order (10⁻⁶/K) | supercell, mesh and strain | 20.29 − 21.36 | −1.07 |
| Volume expansion, first order (10⁻⁶/K) | the two theories | 25.36 − 21.36 | 4.00 |
| Volume expansion, quasi-harmonic over volume (10⁻⁶/K) | the two theories | 21.36 − 25.36 | −4.00 |
| Volume expansion, quasi-harmonic over volume (10⁻⁶/K) | the fit's range | 28.04 − 25.36 | 2.68 |
| Grüneisen parameter, αBV/Cv | supercell, mesh and strain | 0.97 − 1.03 | −0.06 |
| Grüneisen parameter, αBV/Cv | the two theories | 4.00 × 0.0483, which is BV/Cv in 10⁶ K | 0.19 |
| Cp (J/(K mol of atoms)) | supercell, mesh and strain | 23.64 − 23.65 | −0.01 |
| Cp (J/(K mol of atoms)) | the expansion's bar | 2 × 4.14/21.36 × 0.20, which is Cp − Cv | 0.08 |
| Vibrational entropy (J/(K mol of atoms)) | supercell, mesh and strain | 35.17 − 35.18 | −0.01 |
| Static bulk modulus (GPa) | supercell, mesh and strain | 116.12 − 117.53 | −1.41 |
| Bulk modulus, quasi-harmonic over volume (GPa) | the fit's range | 101.50 − 107.99 | −6.49 |

A value's bar is the root of the sum of the squares of its changes, and at least one in the last place that is printed.

### The polymorph's values

| At 300 K | Value | Error bar | The bar covers | Spread among orderings |
| --- | --- | --- | --- | --- |
| Volume expansion, first order (10⁻⁶/K) | 24.3 | ±1.1 | supercell, mesh and strain; the two theories (for some orderings) | 1.0 |
| Grüneisen parameter, αBV/Cv | 1.12 | ±0.04 | supercell, mesh and strain; the two theories (for some orderings) | 0.03 |
| Cp (J/(K mol of atoms)) | 23.70 | ±0.03 | supercell, mesh and strain; the expansion's bar | 0.02 |
| Vibrational entropy (J/(K mol of atoms)) | 34.95 | ±0.01 | supercell, mesh and strain | 0.08 |
| Static bulk modulus (GPa) | 113.1 | ±0.9 | supercell, mesh and strain | 1.6 |
| Cp (J/(g K)) | 0.185 | ±0.001 | supercell, mesh and strain; the expansion's bar | 0.000 |
| Debye temperature of the hot limit, from the mean square frequency (K) | 345 | not calculated | nothing | 2 |

The linear expansion of ordering F3-1 at 300 K, to first order and in 10⁻⁶/K, is:

| Run | Along a | Along b | Along c | Least principal value | Middle | Greatest |
| --- | --- | --- | --- | --- | --- | --- |
| Main | 11.2 | 8.2 | 9.8 | −1.9 | 8.0 | 18.6 |
| Repeated with other settings | 8.9 | 9.1 | 10.6 | −2.5 | 7.8 | 18.6 |

Each error bar is the weighted mean of the orderings' own. No bar covers anharmonicity beyond the quasi-harmonic level or the functional's error. For ordering F3-1 the route over volume gave too little to compare with, so the expansion's bar lacks the two theories' difference, which may be its largest part. For these phonons DFT's structure of ordering F3-1 was relaxed afresh in PET-OMat, which changed it by −2.0% in volume and up to 0.43 Å in an atom's place. The phonons are those of the result, which can differ from the search's structure too. The potential has no spins, so magnetic order, its heat capacity and its coupling to the lattice are left out. As relaxed in the potential, ordering F3-3 has only the symmetry P1 within the tolerance used, so tensors' entries that DFT's Cm forbids, and small differences between its equal sites, shouldn't be trusted. This potential isn't exactly invariant under rotation, so that need not be a real distortion. Values above room temperature assume that the phase survives. The electrons' heat capacity is left out.

## Local structure and the atoms' vibrations of polymorph F3

The potential here is PET-OMat (pet-omat-s v1.0.0), an open one that learned PBE and covers these elements. It has no spin–orbit coupling, and no bar covers that. Th is given a mass of 232.04, and the heat and damage of radioactive decay are left out.

Total scattering and X-ray absorption fine structure see distances between atoms, blurred by vibration. Neighbours tend to move together, so the blur is less than their separate motions would give. For two atoms joined by the unit vector d, the mean square relative displacement is σ² = d·U₁·d + d·U₂·d − 2⟨(d·u₁)(d·u₂)⟩, where U is an atom's own mean square displacement and the last term is summed over all the phonons with their phases.

Polymorph F3 is an ensemble of orderings. This covers ordering F3-1 (P1, 36 atoms) and ordering F3-3 (Cm, 36 atoms), which stand for 89% and 11% of its weight at 300 K, each for itself and for any uncalculated orderings that are assigned to it.

### Ordering F3-1

The phonons are PET-OMat's, from a supercell of 360 atoms and a mesh of 14×8×4 wave vectors. Distances are those of its static structure, with no thermal expansion.

#### Near contacts

Each row is a set of contacts that symmetry makes equal, in the first shell of its two elements. Two elements are listed if their shortest distance is within 1.25 times the larger of their nearest-neighbour distances. A shell ends at the widest gap in their distances that begins within 1.35 times the shortest. σ² is in Å². The last column is the share of the two atoms' separate motion at 300 K that their moving together removes.

| Pair | Length (Å) | In the primitive cell | σ² at 20 K | σ² at 100 K | σ² at 200 K | σ² at 300 K | σ² at 450 K | σ² at 600 K | Correlation |
| --- | --- | --- | --- | --- | --- | --- | --- | --- | --- |
| Mn–Mn | 2.238 | 1 | 0.0020 | 0.0022 | 0.0027 | 0.0036 | 0.0050 | 0.0064 | 51% |
| Mn–Mn | 2.251 | 1 | 0.0021 | 0.0023 | 0.0029 | 0.0038 | 0.0054 | 0.0070 | 49% |
| Mn–Mn | 2.263 | 1 | 0.0021 | 0.0023 | 0.0030 | 0.0039 | 0.0055 | 0.0071 | 47% |
| Mn–Mn | 2.263 | 1 | 0.0021 | 0.0023 | 0.0030 | 0.0039 | 0.0054 | 0.0071 | 48% |
| Mn–Mn | 2.265 | 1 | 0.0022 | 0.0023 | 0.0030 | 0.0040 | 0.0056 | 0.0073 | 47% |
| Mn–Mn | 2.267 | 1 | 0.0022 | 0.0023 | 0.0030 | 0.0040 | 0.0055 | 0.0072 | 47% |
| Mn–Mn | 2.270 | 1 | 0.0021 | 0.0022 | 0.0029 | 0.0037 | 0.0052 | 0.0068 | 47% |
| Mn–Mn | 2.272 | 1 | 0.0021 | 0.0023 | 0.0030 | 0.0039 | 0.0055 | 0.0071 | 48% |
| Mn–Mn | 2.284 | 1 | 0.0022 | 0.0023 | 0.0030 | 0.0040 | 0.0056 | 0.0073 | 47% |
| Mn–Mn | 2.297 | 1 | 0.0023 | 0.0025 | 0.0032 | 0.0043 | 0.0061 | 0.0079 | 51% |
| Mn–Mn | 2.298 | 1 | 0.0022 | 0.0024 | 0.0032 | 0.0042 | 0.0059 | 0.0077 | 45% |
| Mn–Mn | 2.308 | 1 | 0.0022 | 0.0024 | 0.0031 | 0.0041 | 0.0058 | 0.0075 | 45% |
| Mn–Mn | 2.327 | 1 | 0.0022 | 0.0024 | 0.0031 | 0.0041 | 0.0058 | 0.0076 | 44% |
| Mn–Mn | 2.340 | 1 | 0.0022 | 0.0024 | 0.0031 | 0.0041 | 0.0058 | 0.0076 | 45% |
| Mn–Mn | 2.341 | 1 | 0.0025 | 0.0027 | 0.0037 | 0.0050 | 0.0071 | 0.0093 | 50% |
| Mn–Mn | 2.353 | 1 | 0.0024 | 0.0027 | 0.0036 | 0.0049 | 0.0070 | 0.0091 | 47% |
| Mn–Mn | 2.356 | 1 | 0.0024 | 0.0026 | 0.0035 | 0.0047 | 0.0066 | 0.0087 | 48% |
| Mn–Mn | 2.364 | 1 | 0.0024 | 0.0027 | 0.0036 | 0.0049 | 0.0070 | 0.0091 | 46% |
| Mn–Mn | 2.368 | 1 | 0.0022 | 0.0024 | 0.0031 | 0.0042 | 0.0059 | 0.0076 | 42% |
| Mn–Mn | 2.372 | 1 | 0.0022 | 0.0024 | 0.0032 | 0.0043 | 0.0060 | 0.0078 | 43% |
| Mn–Mn | 2.374 | 1 | 0.0022 | 0.0024 | 0.0032 | 0.0042 | 0.0059 | 0.0077 | 43% |
| Mn–Mn | 2.375 | 1 | 0.0022 | 0.0024 | 0.0032 | 0.0042 | 0.0059 | 0.0077 | 43% |
| Mn–Mn | 2.378 | 1 | 0.0024 | 0.0026 | 0.0035 | 0.0047 | 0.0066 | 0.0087 | 50% |
| Mn–Mn | 2.379 | 1 | 0.0024 | 0.0026 | 0.0035 | 0.0047 | 0.0067 | 0.0087 | 50% |
| Mn–Mn | 2.386 | 1 | 0.0025 | 0.0028 | 0.0039 | 0.0052 | 0.0075 | 0.0097 | 43% |
| Mn–Mn | 2.387 | 1 | 0.0025 | 0.0028 | 0.0039 | 0.0052 | 0.0074 | 0.0097 | 48% |
| Mn–Mn | 2.400 | 1 | 0.0022 | 0.0025 | 0.0033 | 0.0044 | 0.0062 | 0.0080 | 40% |
| Mn–Mn | 2.404 | 1 | 0.0025 | 0.0028 | 0.0040 | 0.0054 | 0.0077 | 0.0101 | 44% |
| Mn–Mn | 2.404 | 1 | 0.0023 | 0.0025 | 0.0033 | 0.0044 | 0.0062 | 0.0081 | 41% |
| Mn–Mn | 2.409 | 1 | 0.0023 | 0.0025 | 0.0033 | 0.0044 | 0.0062 | 0.0081 | 41% |
| Mn–Mn | 2.410 | 1 | 0.0023 | 0.0025 | 0.0033 | 0.0044 | 0.0062 | 0.0081 | 42% |
| Mn–Mn | 2.410 | 1 | 0.0023 | 0.0025 | 0.0034 | 0.0045 | 0.0064 | 0.0083 | 40% |
| Mn–Mn | 2.410 | 1 | 0.0026 | 0.0029 | 0.0040 | 0.0054 | 0.0078 | 0.0102 | 46% |
| Mn–Mn | 2.414 | 1 | 0.0025 | 0.0027 | 0.0037 | 0.0050 | 0.0071 | 0.0092 | 47% |
| Mn–Mn | 2.417 | 1 | 0.0025 | 0.0028 | 0.0038 | 0.0051 | 0.0073 | 0.0096 | 44% |
| Mn–Mn | 2.422 | 1 | 0.0024 | 0.0027 | 0.0038 | 0.0051 | 0.0072 | 0.0094 | 45% |
| Mn–Mn | 2.424 | 1 | 0.0023 | 0.0025 | 0.0034 | 0.0045 | 0.0064 | 0.0083 | 40% |
| Mn–Mn | 2.429 | 1 | 0.0023 | 0.0025 | 0.0034 | 0.0046 | 0.0065 | 0.0085 | 39% |
| Mn–Mn | 2.430 | 1 | 0.0025 | 0.0028 | 0.0039 | 0.0052 | 0.0075 | 0.0098 | 44% |
| Mn–Mn | 2.504 | 1 | 0.0028 | 0.0032 | 0.0046 | 0.0064 | 0.0091 | 0.0120 | 44% |
| Mn–Mn | 2.519 | 1 | 0.0028 | 0.0032 | 0.0047 | 0.0064 | 0.0092 | 0.0121 | 44% |
| Mn–Mn | 2.536 | 1 | 0.0028 | 0.0032 | 0.0047 | 0.0065 | 0.0094 | 0.0123 | 43% |
| Mn–Mn | 2.545 | 1 | 0.0028 | 0.0031 | 0.0045 | 0.0061 | 0.0088 | 0.0115 | 34% |
| Mn–Mn | 2.547 | 1 | 0.0028 | 0.0031 | 0.0044 | 0.0061 | 0.0087 | 0.0114 | 34% |
| Mn–Mn | 2.548 | 1 | 0.0027 | 0.0031 | 0.0044 | 0.0060 | 0.0087 | 0.0114 | 36% |
| Mn–Mn | 2.552 | 1 | 0.0027 | 0.0031 | 0.0044 | 0.0060 | 0.0086 | 0.0113 | 35% |
| Mn–Mn | 2.558 | 1 | 0.0027 | 0.0031 | 0.0044 | 0.0060 | 0.0086 | 0.0112 | 35% |
| Mn–Mn | 2.566 | 1 | 0.0028 | 0.0031 | 0.0044 | 0.0061 | 0.0087 | 0.0115 | 34% |
| Mn–Mn | 2.770 | 1 | 0.0029 | 0.0033 | 0.0048 | 0.0066 | 0.0094 | 0.0124 | 31% |
| Mn–Mn | 2.786 | 1 | 0.0029 | 0.0033 | 0.0048 | 0.0067 | 0.0096 | 0.0126 | 31% |
| Mn–Re | 2.431 | 1 | 0.0022 | 0.0027 | 0.0041 | 0.0058 | 0.0084 | 0.0111 | 58% |
| Mn–Re | 2.485 | 1 | 0.0022 | 0.0028 | 0.0044 | 0.0062 | 0.0091 | 0.0120 | 44% |
| Mn–Re | 2.513 | 1 | 0.0017 | 0.0020 | 0.0029 | 0.0039 | 0.0056 | 0.0074 | 61% |
| Mn–Re | 2.526 | 1 | 0.0017 | 0.0020 | 0.0029 | 0.0040 | 0.0058 | 0.0075 | 62% |
| Mn–Re | 2.531 | 1 | 0.0018 | 0.0020 | 0.0029 | 0.0040 | 0.0057 | 0.0075 | 57% |
| Mn–Re | 2.535 | 1 | 0.0018 | 0.0020 | 0.0029 | 0.0040 | 0.0057 | 0.0075 | 56% |
| Mn–Re | 2.547 | 1 | 0.0019 | 0.0022 | 0.0033 | 0.0046 | 0.0067 | 0.0088 | 51% |
| Mn–Re | 2.548 | 1 | 0.0018 | 0.0021 | 0.0031 | 0.0043 | 0.0062 | 0.0082 | 54% |
| Mn–Re | 2.559 | 1 | 0.0020 | 0.0025 | 0.0038 | 0.0054 | 0.0078 | 0.0103 | 50% |
| Mn–Re | 2.560 | 1 | 0.0019 | 0.0022 | 0.0032 | 0.0045 | 0.0065 | 0.0085 | 51% |
| Mn–Re | 2.577 | 1 | 0.0019 | 0.0022 | 0.0033 | 0.0046 | 0.0066 | 0.0087 | 52% |
| Mn–Re | 2.589 | 2 | 0.0019 | 0.0022 | 0.0033 | 0.0046 | 0.0066 | 0.0087 | 42% |
| Mn–Re | 2.602 | 1 | 0.0020 | 0.0026 | 0.0041 | 0.0057 | 0.0083 | 0.0110 | 44% |
| Mn–Re | 2.602 | 1 | 0.0021 | 0.0026 | 0.0040 | 0.0057 | 0.0082 | 0.0109 | 49% |
| Mn–Re | 2.604 | 1 | 0.0019 | 0.0023 | 0.0034 | 0.0047 | 0.0067 | 0.0089 | 41% |
| Mn–Re | 2.605 | 1 | 0.0021 | 0.0026 | 0.0040 | 0.0057 | 0.0083 | 0.0109 | 48% |
| Mn–Re | 2.608 | 1 | 0.0020 | 0.0026 | 0.0040 | 0.0056 | 0.0082 | 0.0108 | 50% |
| Mn–Re | 2.609 | 1 | 0.0019 | 0.0022 | 0.0033 | 0.0045 | 0.0066 | 0.0086 | 42% |
| Mn–Re | 2.610 | 1 | 0.0020 | 0.0024 | 0.0037 | 0.0051 | 0.0074 | 0.0098 | 41% |
| Mn–Re | 2.614 | 1 | 0.0019 | 0.0023 | 0.0034 | 0.0047 | 0.0068 | 0.0089 | 42% |
| Mn–Re | 2.616 | 1 | 0.0020 | 0.0025 | 0.0039 | 0.0054 | 0.0079 | 0.0104 | 40% |
| Mn–Re | 2.616 | 1 | 0.0019 | 0.0022 | 0.0033 | 0.0045 | 0.0066 | 0.0086 | 42% |
| Mn–Re | 2.618 | 1 | 0.0020 | 0.0024 | 0.0037 | 0.0052 | 0.0075 | 0.0098 | 41% |
| Mn–Re | 2.618 | 1 | 0.0020 | 0.0025 | 0.0039 | 0.0054 | 0.0079 | 0.0104 | 53% |
| Mn–Re | 2.621 | 1 | 0.0020 | 0.0025 | 0.0039 | 0.0054 | 0.0079 | 0.0104 | 40% |
| Mn–Re | 2.627 | 1 | 0.0020 | 0.0024 | 0.0036 | 0.0050 | 0.0072 | 0.0095 | 42% |
| Mn–Re | 2.633 | 1 | 0.0019 | 0.0024 | 0.0035 | 0.0049 | 0.0071 | 0.0094 | 40% |
| Mn–Re | 2.633 | 1 | 0.0019 | 0.0023 | 0.0034 | 0.0048 | 0.0069 | 0.0091 | 42% |
| Mn–Re | 2.635 | 1 | 0.0021 | 0.0027 | 0.0041 | 0.0058 | 0.0084 | 0.0111 | 37% |
| Mn–Re | 2.635 | 1 | 0.0019 | 0.0024 | 0.0036 | 0.0050 | 0.0072 | 0.0095 | 41% |
| Mn–Re | 2.636 | 1 | 0.0021 | 0.0026 | 0.0041 | 0.0057 | 0.0084 | 0.0110 | 37% |
| Mn–Re | 2.636 | 1 | 0.0019 | 0.0024 | 0.0035 | 0.0050 | 0.0072 | 0.0094 | 41% |
| Mn–Re | 2.638 | 1 | 0.0020 | 0.0024 | 0.0035 | 0.0049 | 0.0071 | 0.0094 | 40% |
| Mn–Re | 2.638 | 1 | 0.0020 | 0.0024 | 0.0037 | 0.0052 | 0.0075 | 0.0099 | 48% |
| Mn–Re | 2.643 | 1 | 0.0025 | 0.0035 | 0.0057 | 0.0082 | 0.0120 | 0.0159 | 26% |
| Mn–Re | 2.645 | 1 | 0.0020 | 0.0024 | 0.0036 | 0.0050 | 0.0073 | 0.0096 | 40% |
| Mn–Re | 2.654 | 1 | 0.0020 | 0.0024 | 0.0037 | 0.0051 | 0.0075 | 0.0098 | 38% |
| Mn–Re | 2.659 | 1 | 0.0021 | 0.0027 | 0.0042 | 0.0059 | 0.0086 | 0.0113 | 42% |
| Mn–Re | 2.677 | 1 | 0.0019 | 0.0024 | 0.0036 | 0.0050 | 0.0072 | 0.0095 | 43% |
| Mn–Re | 2.688 | 1 | 0.0020 | 0.0024 | 0.0037 | 0.0052 | 0.0075 | 0.0099 | 32% |
| Mn–Re | 2.697 | 1 | 0.0020 | 0.0024 | 0.0036 | 0.0050 | 0.0072 | 0.0095 | 42% |
| Mn–Re | 2.698 | 1 | 0.0020 | 0.0024 | 0.0036 | 0.0050 | 0.0073 | 0.0096 | 43% |
| Mn–Re | 2.699 | 1 | 0.0021 | 0.0025 | 0.0038 | 0.0053 | 0.0077 | 0.0101 | 31% |
| Mn–Re | 2.702 | 1 | 0.0021 | 0.0025 | 0.0038 | 0.0053 | 0.0077 | 0.0101 | 32% |
| Mn–Re | 2.704 | 1 | 0.0020 | 0.0024 | 0.0037 | 0.0052 | 0.0075 | 0.0099 | 32% |
| Mn–Re | 2.704 | 1 | 0.0022 | 0.0029 | 0.0045 | 0.0064 | 0.0093 | 0.0123 | 30% |
| Mn–Re | 2.710 | 1 | 0.0021 | 0.0026 | 0.0040 | 0.0056 | 0.0082 | 0.0108 | 39% |
| Mn–Re | 2.711 | 1 | 0.0021 | 0.0025 | 0.0038 | 0.0052 | 0.0076 | 0.0100 | 33% |
| Mn–Re | 2.712 | 1 | 0.0020 | 0.0024 | 0.0037 | 0.0051 | 0.0074 | 0.0098 | 36% |
| Mn–Re | 2.713 | 1 | 0.0021 | 0.0025 | 0.0038 | 0.0053 | 0.0076 | 0.0100 | 32% |
| Mn–Re | 2.713 | 1 | 0.0020 | 0.0025 | 0.0038 | 0.0053 | 0.0077 | 0.0101 | 41% |
| Mn–Re | 2.714 | 1 | 0.0020 | 0.0024 | 0.0037 | 0.0052 | 0.0075 | 0.0099 | 35% |
| Mn–Re | 2.716 | 1 | 0.0020 | 0.0025 | 0.0037 | 0.0052 | 0.0076 | 0.0100 | 42% |
| Mn–Re | 2.721 | 1 | 0.0020 | 0.0025 | 0.0038 | 0.0053 | 0.0077 | 0.0101 | 35% |
| Mn–Re | 2.724 | 1 | 0.0023 | 0.0030 | 0.0047 | 0.0067 | 0.0098 | 0.0129 | 28% |
| Mn–Re | 2.731 | 1 | 0.0021 | 0.0025 | 0.0038 | 0.0054 | 0.0078 | 0.0103 | 30% |
| Mn–Re | 2.734 | 1 | 0.0020 | 0.0024 | 0.0037 | 0.0052 | 0.0075 | 0.0099 | 36% |
| Mn–Re | 2.734 | 1 | 0.0021 | 0.0026 | 0.0039 | 0.0055 | 0.0081 | 0.0106 | 38% |
| Mn–Re | 2.735 | 1 | 0.0020 | 0.0025 | 0.0038 | 0.0053 | 0.0078 | 0.0102 | 34% |
| Mn–Re | 2.736 | 1 | 0.0020 | 0.0025 | 0.0038 | 0.0053 | 0.0076 | 0.0101 | 36% |
| Mn–Re | 2.738 | 1 | 0.0020 | 0.0025 | 0.0037 | 0.0052 | 0.0076 | 0.0100 | 36% |
| Mn–Re | 2.739 | 1 | 0.0021 | 0.0025 | 0.0038 | 0.0054 | 0.0078 | 0.0103 | 29% |
| Mn–Re | 2.740 | 1 | 0.0021 | 0.0025 | 0.0038 | 0.0054 | 0.0078 | 0.0103 | 31% |
| Mn–Re | 2.741 | 1 | 0.0021 | 0.0026 | 0.0039 | 0.0055 | 0.0080 | 0.0106 | 34% |
| Mn–Re | 2.742 | 1 | 0.0020 | 0.0025 | 0.0038 | 0.0053 | 0.0077 | 0.0101 | 35% |
| Mn–Re | 2.744 | 1 | 0.0021 | 0.0025 | 0.0039 | 0.0054 | 0.0079 | 0.0104 | 39% |
| Mn–Re | 2.752 | 1 | 0.0021 | 0.0026 | 0.0039 | 0.0055 | 0.0080 | 0.0106 | 34% |
| Mn–Re | 2.755 | 1 | 0.0021 | 0.0026 | 0.0039 | 0.0055 | 0.0080 | 0.0105 | 34% |
| Mn–Re | 2.758 | 1 | 0.0021 | 0.0026 | 0.0039 | 0.0055 | 0.0079 | 0.0105 | 29% |
| Mn–Re | 2.759 | 1 | 0.0021 | 0.0026 | 0.0039 | 0.0055 | 0.0080 | 0.0105 | 33% |
| Mn–Re | 2.767 | 1 | 0.0021 | 0.0027 | 0.0041 | 0.0058 | 0.0085 | 0.0112 | 34% |
| Mn–Re | 2.771 | 1 | 0.0021 | 0.0026 | 0.0040 | 0.0056 | 0.0082 | 0.0108 | 32% |
| Mn–Re | 2.771 | 1 | 0.0021 | 0.0026 | 0.0040 | 0.0056 | 0.0082 | 0.0108 | 32% |
| Mn–Re | 2.774 | 1 | 0.0022 | 0.0028 | 0.0043 | 0.0061 | 0.0089 | 0.0117 | 37% |
| Mn–Re | 2.782 | 1 | 0.0021 | 0.0026 | 0.0041 | 0.0057 | 0.0083 | 0.0110 | 31% |
| Mn–Re | 2.783 | 1 | 0.0020 | 0.0025 | 0.0037 | 0.0052 | 0.0076 | 0.0100 | 34% |
| Mn–Re | 2.788 | 1 | 0.0020 | 0.0025 | 0.0038 | 0.0053 | 0.0077 | 0.0101 | 33% |
| Mn–Re | 2.790 | 1 | 0.0020 | 0.0025 | 0.0038 | 0.0054 | 0.0078 | 0.0103 | 34% |
| Mn–Re | 2.791 | 1 | 0.0022 | 0.0027 | 0.0042 | 0.0059 | 0.0086 | 0.0113 | 31% |
| Mn–Re | 2.792 | 1 | 0.0021 | 0.0025 | 0.0039 | 0.0055 | 0.0080 | 0.0105 | 38% |
| Mn–Re | 2.798 | 1 | 0.0022 | 0.0027 | 0.0042 | 0.0059 | 0.0086 | 0.0114 | 37% |
| Mn–Re | 2.799 | 1 | 0.0021 | 0.0025 | 0.0039 | 0.0055 | 0.0080 | 0.0105 | 32% |
| Mn–Re | 2.800 | 1 | 0.0021 | 0.0027 | 0.0042 | 0.0059 | 0.0086 | 0.0113 | 36% |
| Mn–Re | 2.802 | 1 | 0.0022 | 0.0027 | 0.0042 | 0.0059 | 0.0087 | 0.0114 | 26% |
| Mn–Re | 2.804 | 1 | 0.0022 | 0.0027 | 0.0042 | 0.0059 | 0.0086 | 0.0114 | 32% |
| Mn–Re | 2.819 | 1 | 0.0022 | 0.0028 | 0.0043 | 0.0061 | 0.0089 | 0.0117 | 34% |
| Mn–Re | 2.820 | 1 | 0.0021 | 0.0027 | 0.0042 | 0.0059 | 0.0085 | 0.0113 | 27% |
| Mn–Re | 2.829 | 1 | 0.0023 | 0.0030 | 0.0048 | 0.0068 | 0.0100 | 0.0131 | 33% |
| Mn–Re | 2.830 | 1 | 0.0022 | 0.0028 | 0.0043 | 0.0061 | 0.0089 | 0.0118 | 33% |
| Mn–Re | 2.831 | 1 | 0.0021 | 0.0027 | 0.0041 | 0.0058 | 0.0085 | 0.0112 | 31% |
| Mn–Re | 2.835 | 1 | 0.0021 | 0.0027 | 0.0042 | 0.0059 | 0.0086 | 0.0114 | 30% |
| Mn–Re | 2.865 | 1 | 0.0023 | 0.0031 | 0.0050 | 0.0071 | 0.0103 | 0.0136 | 30% |
| Mn–Re | 2.875 | 1 | 0.0022 | 0.0028 | 0.0043 | 0.0061 | 0.0088 | 0.0117 | 32% |
| Mn–Re | 2.925 | 1 | 0.0023 | 0.0030 | 0.0048 | 0.0067 | 0.0099 | 0.0130 | 27% |
| Mn–Re | 2.928 | 1 | 0.0024 | 0.0032 | 0.0051 | 0.0073 | 0.0107 | 0.0141 | 26% |
| Mn–Re | 2.934 | 1 | 0.0039 | 0.0073 | 0.0133 | 0.0195 | 0.0290 | 0.0385 | −1% |
| Mn–Re | 2.957 | 1 | 0.0026 | 0.0036 | 0.0060 | 0.0086 | 0.0127 | 0.0168 | 21% |
| Th–Mn | 2.443 | 1 | 0.0028 | 0.0041 | 0.0069 | 0.0100 | 0.0148 | 0.0196 | 51% |
| Re–Re | 2.633 | 1 | 0.0011 | 0.0015 | 0.0023 | 0.0033 | 0.0049 | 0.0064 | 59% |
| Re–Re | 2.660 | 1 | 0.0012 | 0.0015 | 0.0024 | 0.0035 | 0.0051 | 0.0067 | 57% |
| Re–Re | 2.663 | 1 | 0.0015 | 0.0022 | 0.0037 | 0.0054 | 0.0080 | 0.0106 | 44% |
| Re–Re | 2.692 | 1 | 0.0012 | 0.0016 | 0.0026 | 0.0038 | 0.0055 | 0.0073 | 54% |
| Re–Re | 2.697 | 1 | 0.0015 | 0.0021 | 0.0037 | 0.0054 | 0.0079 | 0.0105 | 42% |
| Re–Re | 2.741 | 1 | 0.0013 | 0.0017 | 0.0029 | 0.0041 | 0.0061 | 0.0081 | 44% |
| Re–Re | 2.776 | 1 | 0.0016 | 0.0024 | 0.0043 | 0.0062 | 0.0092 | 0.0122 | 31% |
| Re–Re | 2.792 | 1 | 0.0015 | 0.0024 | 0.0042 | 0.0061 | 0.0090 | 0.0119 | 34% |
| Re–Re | 2.793 | 1 | 0.0015 | 0.0024 | 0.0041 | 0.0060 | 0.0089 | 0.0119 | 34% |
| Re–Re | 2.822 | 1 | 0.0013 | 0.0019 | 0.0032 | 0.0047 | 0.0069 | 0.0091 | 40% |
| Re–Re | 2.828 | 1 | 0.0014 | 0.0019 | 0.0032 | 0.0046 | 0.0068 | 0.0090 | 35% |
| Re–Re | 2.844 | 1 | 0.0014 | 0.0020 | 0.0035 | 0.0050 | 0.0074 | 0.0098 | 31% |
| Re–Re | 2.845 | 1 | 0.0014 | 0.0021 | 0.0035 | 0.0051 | 0.0075 | 0.0100 | 31% |
| Re–Re | 2.849 | 1 | 0.0014 | 0.0019 | 0.0033 | 0.0048 | 0.0070 | 0.0093 | 33% |
| Re–Re | 2.852 | 1 | 0.0014 | 0.0021 | 0.0035 | 0.0051 | 0.0075 | 0.0100 | 31% |
| Re–Re | 2.863 | 1 | 0.0015 | 0.0021 | 0.0036 | 0.0052 | 0.0077 | 0.0102 | 30% |
| Re–Re | 2.866 | 1 | 0.0014 | 0.0020 | 0.0034 | 0.0050 | 0.0073 | 0.0097 | 40% |
| Re–Re | 2.876 | 1 | 0.0014 | 0.0020 | 0.0035 | 0.0050 | 0.0074 | 0.0098 | 39% |
| Re–Re | 2.901 | 1 | 0.0014 | 0.0021 | 0.0036 | 0.0052 | 0.0077 | 0.0103 | 35% |
| Re–Re | 2.906 | 1 | 0.0015 | 0.0022 | 0.0038 | 0.0055 | 0.0081 | 0.0108 | 34% |
| Re–Re | 2.907 | 1 | 0.0014 | 0.0020 | 0.0035 | 0.0050 | 0.0074 | 0.0098 | 36% |
| Re–Re | 2.963 | 1 | 0.0016 | 0.0026 | 0.0046 | 0.0068 | 0.0101 | 0.0133 | 28% |
| Re–Re | 3.124 | 1 | 0.0020 | 0.0036 | 0.0066 | 0.0097 | 0.0144 | 0.0192 | 12% |
| Th–Re | 2.962 | 1 | 0.0014 | 0.0023 | 0.0041 | 0.0060 | 0.0089 | 0.0118 | 48% |
| Th–Re | 2.962 | 1 | 0.0014 | 0.0024 | 0.0043 | 0.0062 | 0.0092 | 0.0123 | 41% |
| Th–Re | 2.970 | 1 | 0.0013 | 0.0021 | 0.0037 | 0.0054 | 0.0080 | 0.0107 | 41% |
| Th–Re | 2.976 | 1 | 0.0015 | 0.0023 | 0.0041 | 0.0060 | 0.0089 | 0.0119 | 48% |
| Th–Re | 2.984 | 1 | 0.0015 | 0.0026 | 0.0047 | 0.0069 | 0.0103 | 0.0136 | 46% |
| Th–Re | 3.004 | 1 | 0.0015 | 0.0027 | 0.0049 | 0.0072 | 0.0107 | 0.0142 | 45% |
| Th–Re | 3.019 | 1 | 0.0015 | 0.0026 | 0.0046 | 0.0068 | 0.0101 | 0.0134 | 36% |
| Th–Re | 3.050 | 1 | 0.0015 | 0.0024 | 0.0043 | 0.0062 | 0.0093 | 0.0123 | 44% |
| Th–Re | 3.154 | 1 | 0.0018 | 0.0034 | 0.0063 | 0.0092 | 0.0137 | 0.0182 | 42% |
| Th–Re | 3.162 | 1 | 0.0017 | 0.0032 | 0.0059 | 0.0087 | 0.0130 | 0.0172 | 35% |
| Th–Re | 3.167 | 1 | 0.0018 | 0.0038 | 0.0071 | 0.0105 | 0.0156 | 0.0207 | 32% |
| Th–Re | 3.198 | 1 | 0.0019 | 0.0039 | 0.0073 | 0.0108 | 0.0160 | 0.0213 | 31% |
| Th–Re | 3.286 | 1 | 0.0019 | 0.0039 | 0.0073 | 0.0107 | 0.0160 | 0.0212 | 36% |
| Th–Re | 3.293 | 1 | 0.0015 | 0.0027 | 0.0048 | 0.0070 | 0.0104 | 0.0139 | 32% |
| Th–Re | 3.303 | 1 | 0.0015 | 0.0027 | 0.0048 | 0.0070 | 0.0104 | 0.0138 | 30% |
| Th–Re | 3.356 | 1 | 0.0019 | 0.0039 | 0.0073 | 0.0107 | 0.0160 | 0.0213 | 31% |
| Th–Re | 3.392 | 1 | 0.0015 | 0.0027 | 0.0049 | 0.0072 | 0.0106 | 0.0141 | 31% |
| Th–Re | 3.409 | 1 | 0.0016 | 0.0028 | 0.0050 | 0.0074 | 0.0110 | 0.0146 | 32% |
| Th–Re | 3.409 | 1 | 0.0024 | 0.0061 | 0.0116 | 0.0173 | 0.0258 | 0.0344 | 19% |
| Th–Re | 3.421 | 1 | 0.0021 | 0.0046 | 0.0086 | 0.0127 | 0.0190 | 0.0252 | 23% |
| Th–Re | 3.430 | 1 | 0.0021 | 0.0047 | 0.0088 | 0.0130 | 0.0194 | 0.0258 | 23% |
| Th–Re | 3.445 | 1 | 0.0018 | 0.0035 | 0.0064 | 0.0094 | 0.0140 | 0.0186 | 32% |
| Th–Re | 3.591 | 1 | 0.0027 | 0.0074 | 0.0142 | 0.0212 | 0.0317 | 0.0422 | 6% |
| Th–Re | 3.769 | 1 | 0.0026 | 0.0066 | 0.0127 | 0.0189 | 0.0283 | 0.0376 | 6% |
| Th–Re | 3.826 | 1 | 0.0025 | 0.0062 | 0.0117 | 0.0174 | 0.0261 | 0.0347 | 8% |
| Th–Re | 3.980 | 1 | 0.0030 | 0.0084 | 0.0162 | 0.0242 | 0.0362 | 0.0482 | −9% |

Where a shell is narrow, a measurement sees its thermal σ² and the static variance of its lengths added together. By kind, and split at any gap of over 0.2 Å, these are:

| Pair | Contacts in the primitive cell | Mean length (Å) | Static variance (Å²) | Thermal σ² at 20 K (Å²) | At 300 K | Range of lengths (Å) | Range of σ² at 300 K |
| --- | --- | --- | --- | --- | --- | --- | --- |
| Mn–Mn from 2.24 Å | 48 | 2.388 | 0.0084 | 0.0024 | 0.0048 | 2.238 to 2.566 | 0.0036 to 0.0065 |
| Mn–Mn from 2.77 Å | 2 | 2.778 | 0.0001 | 0.0029 | 0.0066 | 2.770 to 2.786 | 0.0066 to 0.0067 |
| Mn–Re | 98 | 2.700 | 0.0107 | 0.0021 | 0.0056 | 2.431 to 2.957 | 0.0039 to 0.0195 |
| Th–Mn | 1 | 2.443 | 0.0000 | 0.0028 | 0.0100 | 2.443 to 2.443 | 0.0100 to 0.0100 |
| Re–Re | 23 | 2.821 | 0.0118 | 0.0014 | 0.0052 | 2.633 to 3.124 | 0.0033 to 0.0097 |
| Th–Re | 26 | 3.289 | 0.0757 | 0.0018 | 0.0105 | 2.962 to 3.980 | 0.0054 to 0.0242 |

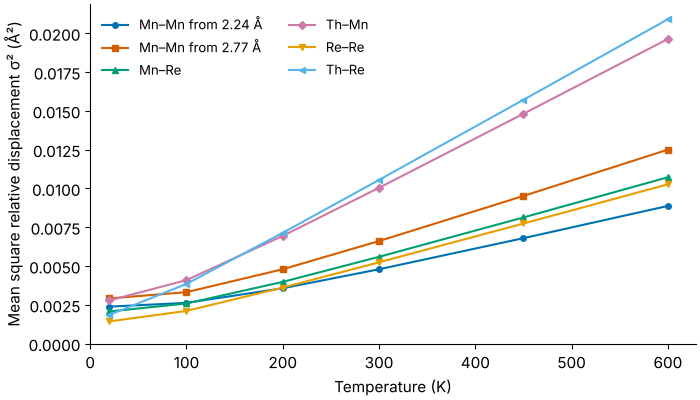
The mean σ² of each kind of near contact in ordering F3-1. A stiff bond has a small value that rises slowly.

#### Pair distribution

Every pair within 13.5 Å adds a Gaussian of variance σ² at its distance. With ρᵢⱼ(r) the pairs of two elements per Å and per atom, each counted from both of its atoms, ρ the atoms per Å³ and w an element's weight, G(r) = Σ wᵢ·wⱼ·ρᵢⱼ(r)/(⟨w⟩²·r) − 4πr·ρ. Here ρ = 1/15.901. For X-rays w is taken as the atomic number, and for neutrons it is the natural element's scattering length in pymatgen's table. That length is negative for Mn, whose pairs with the other elements give negative peaks. At 300 K, in 1/Å²:

| r (Å) | X-rays | neutrons |
| --- | --- | --- |
| 1.20 | −0.95 | −0.95 |
| 1.30 | −1.03 | −1.03 |
| 1.40 | −1.11 | −1.11 |
| 1.50 | −1.19 | −1.19 |
| 1.60 | −1.26 | −1.26 |
| 1.70 | −1.34 | −1.34 |
| 1.80 | −1.42 | −1.42 |
| 1.90 | −1.50 | −1.50 |
| 2.00 | −1.58 | −1.58 |
| 2.10 | −1.65 | −1.57 |
| 2.20 | −1.47 | 0.11 |
| 2.30 | −1.00 | 3.35 |
| 2.40 | −0.73 | 2.51 |
| 2.50 | −0.01 | −7.22 |
| 2.60 | 2.42 | −16.89 |
| 2.70 | 4.19 | −18.26 |
| 2.80 | 4.18 | −7.31 |
| 2.90 | 2.66 | 6.98 |
| 3.00 | 0.72 | 6.81 |
| 3.10 | −0.57 | 3.16 |
| 3.20 | −0.66 | 2.95 |
| 3.30 | 0.06 | 5.91 |
| 3.40 | 0.29 | 8.49 |
| 3.50 | −0.36 | 7.16 |
| 3.60 | −1.12 | 4.29 |
| 3.70 | −1.62 | 2.35 |
| 3.80 | −1.77 | 1.76 |
| 3.90 | −1.67 | 2.30 |
| 4.00 | −1.00 | 2.28 |
| 4.10 | −0.11 | −5.69 |
| 4.20 | 0.47 | −16.08 |
| 4.30 | 0.55 | −18.21 |
| 4.40 | 0.42 | −4.60 |
| 4.50 | 1.47 | 11.71 |
| 4.60 | 2.71 | 20.07 |
| 4.70 | 2.04 | 16.42 |
| 4.80 | −0.84 | 2.28 |
| 4.90 | −1.95 | −2.63 |
| 5.00 | −2.20 | −2.72 |
| 5.10 | −2.01 | −2.11 |
| 5.20 | −0.34 | 0.38 |
| 5.30 | 2.83 | 4.67 |
| 5.40 | 4.18 | 7.08 |
| 5.50 | 1.60 | 5.00 |
| 5.60 | −0.38 | 3.81 |
| 5.70 | −1.13 | 2.17 |
| 5.80 | −1.89 | 0.20 |
| 5.90 | −2.57 | −1.15 |
| 6.00 | −2.65 | −1.19 |
| 6.10 | −1.33 | −2.44 |
| 6.20 | 1.14 | −10.87 |
| 6.30 | 2.44 | −18.42 |
| 6.40 | 1.66 | −8.07 |
| 6.50 | 0.40 | 4.20 |
| 6.60 | −0.87 | 4.33 |
| 6.70 | −1.81 | 0.88 |
| 6.80 | −1.88 | 1.34 |
| 6.90 | −0.84 | 3.29 |
| 7.00 | 1.43 | 3.19 |
| 7.10 | 3.83 | 3.16 |
| 7.20 | 3.43 | 5.21 |
| 7.30 | 0.90 | 4.51 |
| 7.40 | −0.83 | 2.78 |
| 7.50 | −1.87 | 0.26 |
| 7.60 | −2.06 | −2.68 |
| 7.70 | −1.52 | −7.91 |
| 7.80 | −0.93 | −10.57 |
| 7.90 | 0.33 | −2.23 |
| 8.00 | 1.92 | 11.53 |

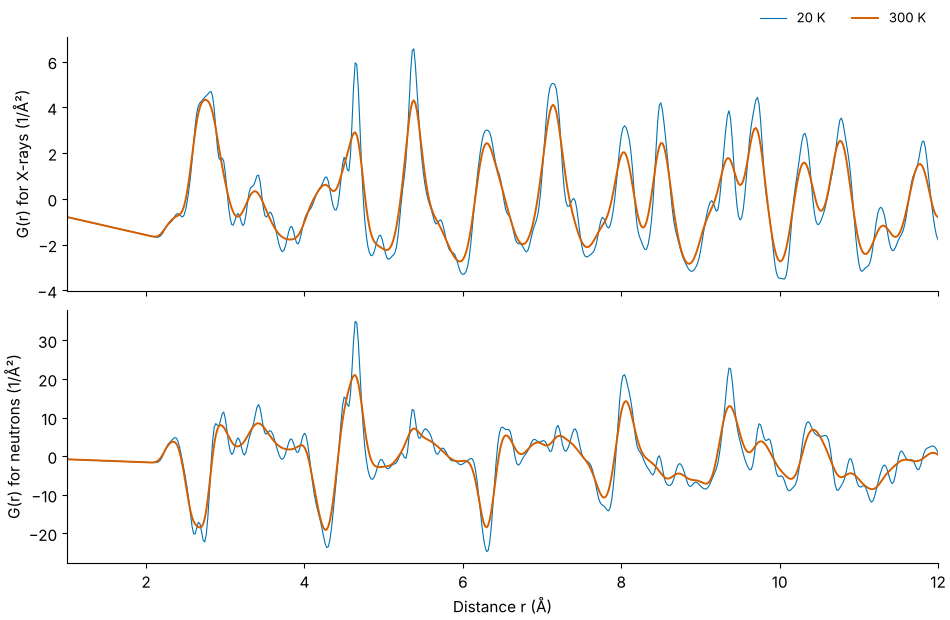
The reduced pair distribution function of ordering F3-1 at 20 and 300 K, weighted for X-rays and for neutrons. The peaks' widths come from harmonic vibration alone, with no instrument's blur.

#### Kinetic energies and isotopes

An atom's kinetic energy K is half of its share of every mode's energy, and its mean force constant is its mass times its mean square angular frequency. K exceeds the classical 3kT/2 by an amount that, when hot, goes as the force constant over the mass, so among one element's sites the stiffest draws the heavy isotopes most. Modes too soft to count elsewhere are given their classical energy here. For a nominal isotope one unit heavier than the element's mean mass m, whether or not it has one, ln β = (K/kT − 3/2)/(m + 1), to first order in the mass. For the first site below at 300 K that is (40.391/25.852 − 1.5)/(54.94 + 1) = 1.12×10⁻³. Between two phases at equilibrium the difference of their 1000 ln β is the vibrational part of the fractionation, per thousand. In the heaviest elements the nucleus's size matters more.

| Element | Atoms | Nearest neighbour (Å) | K at 20 K (meV) | K at 300 K | K at 600 K | Force constant (N/m) | 1000 ln β at 300 K | At 600 K |
| --- | --- | --- | --- | --- | --- | --- | --- | --- |
| Mn | 1 | 2.431 | 13.300 | 40.391 | 78.368 | 71 | 1.12 | 0.28 |
| Mn | 1 | 2.238 | 22.527 | 43.394 | 79.917 | 207 | 3.19 | 0.82 |
| Mn | 1 | 2.251 | 22.351 | 43.270 | 79.850 | 201 | 3.11 | 0.79 |
| Mn | 1 | 2.353 | 21.119 | 42.715 | 79.560 | 176 | 2.72 | 0.69 |
| Mn | 1 | 2.238 | 22.513 | 43.395 | 79.918 | 207 | 3.19 | 0.82 |
| Mn | 1 | 2.485 | 18.092 | 41.718 | 79.047 | 130 | 2.03 | 0.52 |
| Mn | 1 | 2.267 | 21.498 | 42.985 | 79.704 | 188 | 2.91 | 0.74 |
| Mn | 1 | 2.308 | 22.048 | 43.169 | 79.798 | 197 | 3.04 | 0.78 |
| Mn | 1 | 2.263 | 21.950 | 43.146 | 79.787 | 196 | 3.02 | 0.77 |
| Mn | 1 | 2.545 | 19.068 | 41.986 | 79.183 | 142 | 2.22 | 0.56 |
| Mn | 1 | 2.263 | 21.929 | 43.113 | 79.769 | 194 | 3.00 | 0.77 |
| Mn | 1 | 2.272 | 22.592 | 43.392 | 79.915 | 207 | 3.19 | 0.82 |
| Mn | 1 | 2.297 | 21.268 | 42.785 | 79.596 | 179 | 2.77 | 0.71 |
| Mn | 1 | 2.251 | 21.945 | 43.126 | 79.776 | 195 | 3.01 | 0.77 |
| Mn | 1 | 2.341 | 19.282 | 42.071 | 79.227 | 146 | 2.28 | 0.58 |
| Mn | 1 | 2.270 | 22.368 | 43.312 | 79.874 | 203 | 3.14 | 0.80 |
| Mn | 1 | 2.263 | 22.086 | 43.210 | 79.821 | 199 | 3.07 | 0.78 |
| Mn | 1 | 2.270 | 22.469 | 43.355 | 79.896 | 205 | 3.16 | 0.81 |
| Re | 1 | 2.589 | 11.579 | 40.065 | 78.205 | 192 | 0.27 | 0.07 |
| Re | 1 | 2.604 | 12.153 | 40.175 | 78.260 | 209 | 0.29 | 0.07 |
| Re | 1 | 2.633 | 11.780 | 40.065 | 78.204 | 192 | 0.27 | 0.07 |
| Re | 1 | 2.559 | 10.699 | 39.853 | 78.097 | 160 | 0.22 | 0.06 |
| Re | 1 | 2.431 | 10.157 | 39.783 | 78.062 | 150 | 0.21 | 0.05 |
| Re | 1 | 2.688 | 11.814 | 40.061 | 78.202 | 191 | 0.27 | 0.07 |
| Re | 1 | 2.531 | 11.878 | 40.147 | 78.247 | 205 | 0.28 | 0.07 |
| Re | 1 | 2.560 | 11.574 | 40.009 | 78.176 | 183 | 0.25 | 0.06 |
| Re | 1 | 2.485 | 9.897 | 39.729 | 78.035 | 142 | 0.20 | 0.05 |
| Re | 1 | 2.513 | 11.176 | 40.009 | 78.177 | 184 | 0.25 | 0.06 |
| Re | 1 | 2.660 | 11.830 | 40.069 | 78.206 | 192 | 0.27 | 0.07 |
| Re | 1 | 2.609 | 12.136 | 40.184 | 78.265 | 210 | 0.29 | 0.07 |
| Th | 1 | 2.905 | 7.074 | 39.252 | 77.794 | 88 | 0.08 | 0.02 |
| Th | 1 | 2.762 | 6.550 | 39.176 | 77.755 | 73 | 0.07 | 0.02 |
| Th | 1 | 2.819 | 7.379 | 39.299 | 77.817 | 96 | 0.09 | 0.02 |
| Th | 1 | 2.443 | 6.527 | 39.187 | 77.761 | 75 | 0.07 | 0.02 |
| Th | 1 | 3.019 | 7.284 | 39.278 | 77.807 | 92 | 0.08 | 0.02 |
| Th | 1 | 2.962 | 8.668 | 39.487 | 77.912 | 131 | 0.12 | 0.03 |

### Ordering F3-3

The phonons are PET-OMat's, from a supercell of 360 atoms and a mesh of 14×8×4 wave vectors. Distances are those of its static structure, with no thermal expansion.

#### Near contacts

Each row is a set of contacts that symmetry makes equal, in the first shell of its two elements. Two elements are listed if their shortest distance is within 1.25 times the larger of their nearest-neighbour distances. A shell ends at the widest gap in their distances that begins within 1.35 times the shortest. σ² is in Å². The last column is the share of the two atoms' separate motion at 300 K that their moving together removes.

| Pair | Length (Å) | In the primitive cell | σ² at 20 K | σ² at 100 K | σ² at 200 K | σ² at 300 K | σ² at 450 K | σ² at 600 K | Correlation |
| --- | --- | --- | --- | --- | --- | --- | --- | --- | --- |
| Mn–Mn | 2.223 | 1 | 0.0020 | 0.0022 | 0.0028 | 0.0036 | 0.0050 | 0.0065 | 51% |
| Mn–Mn | 2.242 | 1 | 0.0021 | 0.0022 | 0.0029 | 0.0038 | 0.0053 | 0.0068 | 49% |
| Mn–Mn | 2.255 | 1 | 0.0022 | 0.0023 | 0.0031 | 0.0040 | 0.0057 | 0.0074 | 47% |
| Mn–Mn | 2.270 | 1 | 0.0022 | 0.0024 | 0.0031 | 0.0041 | 0.0057 | 0.0075 | 46% |
| Mn–Mn | 2.275 | 1 | 0.0022 | 0.0024 | 0.0031 | 0.0041 | 0.0058 | 0.0075 | 48% |
| Mn–Mn | 2.278 | 1 | 0.0022 | 0.0024 | 0.0031 | 0.0041 | 0.0058 | 0.0076 | 48% |
| Mn–Mn | 2.281 | 1 | 0.0022 | 0.0024 | 0.0031 | 0.0041 | 0.0057 | 0.0074 | 49% |
| Mn–Mn | 2.282 | 1 | 0.0022 | 0.0024 | 0.0031 | 0.0041 | 0.0057 | 0.0074 | 48% |
| Mn–Mn | 2.294 | 1 | 0.0022 | 0.0024 | 0.0031 | 0.0041 | 0.0057 | 0.0074 | 48% |
| Mn–Mn | 2.296 | 1 | 0.0022 | 0.0024 | 0.0031 | 0.0041 | 0.0058 | 0.0075 | 48% |
| Mn–Mn | 2.305 | 1 | 0.0022 | 0.0024 | 0.0031 | 0.0041 | 0.0057 | 0.0075 | 47% |
| Mn–Mn | 2.308 | 1 | 0.0022 | 0.0024 | 0.0031 | 0.0041 | 0.0058 | 0.0075 | 46% |
| Mn–Mn | 2.332 | 1 | 0.0024 | 0.0026 | 0.0035 | 0.0047 | 0.0066 | 0.0087 | 49% |
| Mn–Mn | 2.360 | 1 | 0.0024 | 0.0027 | 0.0037 | 0.0049 | 0.0070 | 0.0091 | 46% |
| Mn–Mn | 2.362 | 1 | 0.0025 | 0.0027 | 0.0037 | 0.0050 | 0.0071 | 0.0092 | 46% |
| Mn–Mn | 2.367 | 1 | 0.0023 | 0.0025 | 0.0033 | 0.0044 | 0.0063 | 0.0081 | 42% |
| Mn–Mn | 2.373 | 1 | 0.0024 | 0.0027 | 0.0036 | 0.0048 | 0.0069 | 0.0090 | 50% |
| Mn–Mn | 2.376 | 1 | 0.0024 | 0.0027 | 0.0036 | 0.0049 | 0.0069 | 0.0090 | 49% |
| Mn–Mn | 2.382 | 1 | 0.0025 | 0.0027 | 0.0038 | 0.0051 | 0.0072 | 0.0094 | 46% |
| Mn–Mn | 2.382 | 1 | 0.0025 | 0.0027 | 0.0038 | 0.0051 | 0.0072 | 0.0094 | 46% |
| Mn–Mn | 2.382 | 1 | 0.0023 | 0.0025 | 0.0034 | 0.0045 | 0.0063 | 0.0083 | 42% |
| Mn–Mn | 2.383 | 1 | 0.0025 | 0.0027 | 0.0037 | 0.0050 | 0.0071 | 0.0093 | 48% |
| Mn–Mn | 2.385 | 1 | 0.0025 | 0.0027 | 0.0038 | 0.0051 | 0.0072 | 0.0094 | 45% |
| Mn–Mn | 2.387 | 1 | 0.0025 | 0.0028 | 0.0039 | 0.0052 | 0.0075 | 0.0098 | 45% |
| Mn–Mn | 2.390 | 1 | 0.0025 | 0.0028 | 0.0039 | 0.0052 | 0.0075 | 0.0098 | 45% |
| Mn–Mn | 2.395 | 1 | 0.0023 | 0.0025 | 0.0034 | 0.0045 | 0.0064 | 0.0084 | 39% |
| Mn–Mn | 2.399 | 1 | 0.0023 | 0.0026 | 0.0035 | 0.0047 | 0.0066 | 0.0086 | 40% |
| Mn–Mn | 2.399 | 1 | 0.0023 | 0.0026 | 0.0035 | 0.0047 | 0.0066 | 0.0086 | 40% |
| Mn–Mn | 2.415 | 1 | 0.0022 | 0.0025 | 0.0033 | 0.0044 | 0.0062 | 0.0080 | 40% |
| Mn–Mn | 2.417 | 1 | 0.0023 | 0.0026 | 0.0035 | 0.0046 | 0.0066 | 0.0086 | 41% |
| Mn–Mn | 2.420 | 1 | 0.0023 | 0.0025 | 0.0034 | 0.0046 | 0.0064 | 0.0084 | 42% |
| Mn–Mn | 2.422 | 1 | 0.0023 | 0.0026 | 0.0035 | 0.0046 | 0.0066 | 0.0086 | 41% |
| Mn–Mn | 2.425 | 1 | 0.0023 | 0.0025 | 0.0034 | 0.0045 | 0.0064 | 0.0084 | 42% |
| Mn–Mn | 2.428 | 1 | 0.0023 | 0.0026 | 0.0035 | 0.0047 | 0.0066 | 0.0086 | 39% |
| Mn–Mn | 2.429 | 1 | 0.0023 | 0.0026 | 0.0035 | 0.0047 | 0.0066 | 0.0087 | 39% |
| Mn–Mn | 2.434 | 1 | 0.0030 | 0.0035 | 0.0052 | 0.0072 | 0.0104 | 0.0137 | 42% |
| Mn–Mn | 2.457 | 1 | 0.0026 | 0.0030 | 0.0042 | 0.0058 | 0.0082 | 0.0108 | 40% |
| Mn–Mn | 2.459 | 1 | 0.0026 | 0.0029 | 0.0041 | 0.0056 | 0.0080 | 0.0105 | 45% |
| Mn–Mn | 2.469 | 1 | 0.0026 | 0.0030 | 0.0042 | 0.0057 | 0.0081 | 0.0106 | 48% |
| Mn–Mn | 2.470 | 1 | 0.0039 | 0.0052 | 0.0085 | 0.0121 | 0.0178 | 0.0235 | 31% |
| Mn–Mn | 2.472 | 1 | 0.0026 | 0.0030 | 0.0042 | 0.0057 | 0.0081 | 0.0107 | 48% |
| Mn–Mn | 2.501 | 1 | 0.0034 | 0.0043 | 0.0066 | 0.0094 | 0.0137 | 0.0180 | 36% |
| Mn–Mn | 2.506 | 1 | 0.0034 | 0.0043 | 0.0067 | 0.0095 | 0.0138 | 0.0183 | 35% |
| Mn–Mn | 2.536 | 1 | 0.0028 | 0.0033 | 0.0047 | 0.0065 | 0.0093 | 0.0123 | 46% |
| Mn–Mn | 2.540 | 1 | 0.0029 | 0.0035 | 0.0052 | 0.0072 | 0.0104 | 0.0137 | 41% |
| Mn–Mn | 2.541 | 1 | 0.0029 | 0.0035 | 0.0052 | 0.0072 | 0.0104 | 0.0137 | 40% |
| Mn–Re | 2.368 | 1 | 0.0018 | 0.0021 | 0.0030 | 0.0041 | 0.0060 | 0.0078 | 63% |
| Mn–Re | 2.467 | 1 | 0.0024 | 0.0031 | 0.0050 | 0.0071 | 0.0105 | 0.0138 | 44% |
| Mn–Re | 2.521 | 1 | 0.0017 | 0.0020 | 0.0029 | 0.0039 | 0.0056 | 0.0074 | 57% |
| Mn–Re | 2.523 | 1 | 0.0017 | 0.0020 | 0.0029 | 0.0039 | 0.0056 | 0.0074 | 57% |
| Mn–Re | 2.529 | 1 | 0.0018 | 0.0020 | 0.0029 | 0.0040 | 0.0058 | 0.0076 | 55% |
| Mn–Re | 2.540 | 1 | 0.0018 | 0.0022 | 0.0032 | 0.0044 | 0.0063 | 0.0083 | 53% |
| Mn–Re | 2.542 | 1 | 0.0019 | 0.0022 | 0.0032 | 0.0045 | 0.0064 | 0.0084 | 53% |
| Mn–Re | 2.556 | 1 | 0.0020 | 0.0024 | 0.0037 | 0.0051 | 0.0074 | 0.0098 | 49% |
| Mn–Re | 2.557 | 1 | 0.0019 | 0.0023 | 0.0034 | 0.0047 | 0.0068 | 0.0090 | 50% |
| Mn–Re | 2.573 | 1 | 0.0019 | 0.0023 | 0.0035 | 0.0049 | 0.0071 | 0.0093 | 50% |
| Mn–Re | 2.574 | 1 | 0.0019 | 0.0023 | 0.0035 | 0.0049 | 0.0071 | 0.0093 | 50% |
| Mn–Re | 2.589 | 1 | 0.0019 | 0.0022 | 0.0033 | 0.0046 | 0.0066 | 0.0086 | 43% |
| Mn–Re | 2.590 | 1 | 0.0019 | 0.0022 | 0.0033 | 0.0045 | 0.0066 | 0.0086 | 43% |
| Mn–Re | 2.597 | 1 | 0.0022 | 0.0028 | 0.0043 | 0.0060 | 0.0088 | 0.0116 | 39% |
| Mn–Re | 2.613 | 1 | 0.0019 | 0.0022 | 0.0033 | 0.0046 | 0.0066 | 0.0087 | 42% |
| Mn–Re | 2.614 | 1 | 0.0019 | 0.0022 | 0.0033 | 0.0046 | 0.0066 | 0.0087 | 41% |
| Mn–Re | 2.623 | 1 | 0.0021 | 0.0027 | 0.0041 | 0.0058 | 0.0084 | 0.0111 | 43% |
| Mn–Re | 2.626 | 1 | 0.0020 | 0.0025 | 0.0038 | 0.0053 | 0.0076 | 0.0101 | 42% |
| Mn–Re | 2.627 | 1 | 0.0020 | 0.0025 | 0.0038 | 0.0053 | 0.0077 | 0.0101 | 40% |
| Mn–Re | 2.627 | 1 | 0.0020 | 0.0025 | 0.0038 | 0.0053 | 0.0077 | 0.0101 | 42% |
| Mn–Re | 2.628 | 1 | 0.0020 | 0.0025 | 0.0038 | 0.0053 | 0.0077 | 0.0101 | 40% |
| Mn–Re | 2.630 | 1 | 0.0021 | 0.0026 | 0.0040 | 0.0056 | 0.0081 | 0.0107 | 41% |
| Mn–Re | 2.632 | 1 | 0.0021 | 0.0026 | 0.0040 | 0.0056 | 0.0081 | 0.0107 | 41% |
| Mn–Re | 2.634 | 1 | 0.0019 | 0.0022 | 0.0033 | 0.0046 | 0.0066 | 0.0087 | 41% |
| Mn–Re | 2.636 | 2 | 0.0019 | 0.0023 | 0.0035 | 0.0049 | 0.0071 | 0.0093 | 42% |
| Mn–Re | 2.637 | 1 | 0.0020 | 0.0024 | 0.0036 | 0.0051 | 0.0074 | 0.0097 | 40% |
| Mn–Re | 2.637 | 1 | 0.0020 | 0.0024 | 0.0036 | 0.0051 | 0.0074 | 0.0097 | 40% |
| Mn–Re | 2.637 | 1 | 0.0019 | 0.0022 | 0.0033 | 0.0046 | 0.0066 | 0.0087 | 41% |
| Mn–Re | 2.650 | 1 | 0.0019 | 0.0023 | 0.0035 | 0.0048 | 0.0070 | 0.0092 | 40% |
| Mn–Re | 2.651 | 1 | 0.0019 | 0.0023 | 0.0035 | 0.0049 | 0.0070 | 0.0093 | 40% |
| Mn–Re | 2.652 | 1 | 0.0019 | 0.0023 | 0.0034 | 0.0048 | 0.0069 | 0.0091 | 40% |
| Mn–Re | 2.655 | 1 | 0.0019 | 0.0023 | 0.0034 | 0.0048 | 0.0069 | 0.0091 | 40% |
| Mn–Re | 2.661 | 1 | 0.0020 | 0.0025 | 0.0038 | 0.0053 | 0.0078 | 0.0102 | 48% |
| Mn–Re | 2.662 | 1 | 0.0020 | 0.0025 | 0.0038 | 0.0054 | 0.0078 | 0.0102 | 48% |
| Mn–Re | 2.667 | 1 | 0.0022 | 0.0028 | 0.0043 | 0.0061 | 0.0089 | 0.0117 | 38% |
| Mn–Re | 2.670 | 1 | 0.0022 | 0.0028 | 0.0043 | 0.0061 | 0.0089 | 0.0118 | 37% |
| Mn–Re | 2.670 | 1 | 0.0025 | 0.0033 | 0.0053 | 0.0076 | 0.0111 | 0.0147 | 26% |
| Mn–Re | 2.671 | 1 | 0.0024 | 0.0032 | 0.0052 | 0.0075 | 0.0109 | 0.0145 | 27% |
| Mn–Re | 2.685 | 1 | 0.0022 | 0.0028 | 0.0043 | 0.0061 | 0.0090 | 0.0118 | 36% |
| Mn–Re | 2.686 | 1 | 0.0020 | 0.0024 | 0.0037 | 0.0052 | 0.0075 | 0.0099 | 40% |
| Mn–Re | 2.688 | 1 | 0.0020 | 0.0025 | 0.0037 | 0.0052 | 0.0075 | 0.0099 | 42% |
| Mn–Re | 2.689 | 1 | 0.0022 | 0.0028 | 0.0044 | 0.0062 | 0.0090 | 0.0118 | 36% |
| Mn–Re | 2.689 | 1 | 0.0020 | 0.0025 | 0.0038 | 0.0053 | 0.0078 | 0.0102 | 41% |
| Mn–Re | 2.689 | 1 | 0.0022 | 0.0028 | 0.0045 | 0.0063 | 0.0092 | 0.0122 | 36% |
| Mn–Re | 2.689 | 1 | 0.0020 | 0.0025 | 0.0038 | 0.0053 | 0.0077 | 0.0102 | 41% |
| Mn–Re | 2.690 | 1 | 0.0021 | 0.0025 | 0.0039 | 0.0054 | 0.0079 | 0.0104 | 32% |
| Mn–Re | 2.693 | 1 | 0.0022 | 0.0028 | 0.0045 | 0.0063 | 0.0092 | 0.0122 | 36% |
| Mn–Re | 2.695 | 1 | 0.0019 | 0.0023 | 0.0035 | 0.0049 | 0.0071 | 0.0094 | 42% |
| Mn–Re | 2.696 | 1 | 0.0019 | 0.0023 | 0.0035 | 0.0049 | 0.0071 | 0.0094 | 43% |
| Mn–Re | 2.704 | 1 | 0.0021 | 0.0025 | 0.0038 | 0.0054 | 0.0078 | 0.0103 | 32% |
| Mn–Re | 2.707 | 1 | 0.0021 | 0.0025 | 0.0038 | 0.0054 | 0.0078 | 0.0103 | 32% |
| Mn–Re | 2.711 | 1 | 0.0021 | 0.0026 | 0.0040 | 0.0056 | 0.0081 | 0.0107 | 39% |
| Mn–Re | 2.712 | 1 | 0.0021 | 0.0026 | 0.0039 | 0.0055 | 0.0081 | 0.0106 | 39% |
| Mn–Re | 2.716 | 1 | 0.0020 | 0.0024 | 0.0037 | 0.0052 | 0.0075 | 0.0099 | 35% |
| Mn–Re | 2.717 | 1 | 0.0021 | 0.0025 | 0.0038 | 0.0053 | 0.0077 | 0.0102 | 31% |
| Mn–Re | 2.718 | 1 | 0.0020 | 0.0024 | 0.0037 | 0.0052 | 0.0075 | 0.0099 | 35% |
| Mn–Re | 2.718 | 2 | 0.0020 | 0.0024 | 0.0037 | 0.0051 | 0.0074 | 0.0098 | 36% |
| Mn–Re | 2.718 | 1 | 0.0021 | 0.0025 | 0.0038 | 0.0053 | 0.0077 | 0.0102 | 32% |
| Mn–Re | 2.722 | 1 | 0.0020 | 0.0024 | 0.0037 | 0.0051 | 0.0074 | 0.0098 | 36% |
| Mn–Re | 2.723 | 1 | 0.0020 | 0.0024 | 0.0037 | 0.0051 | 0.0074 | 0.0098 | 36% |
| Mn–Re | 2.726 | 1 | 0.0021 | 0.0026 | 0.0039 | 0.0055 | 0.0080 | 0.0106 | 32% |
| Mn–Re | 2.735 | 1 | 0.0020 | 0.0025 | 0.0038 | 0.0053 | 0.0077 | 0.0101 | 36% |
| Mn–Re | 2.738 | 1 | 0.0020 | 0.0025 | 0.0038 | 0.0053 | 0.0077 | 0.0102 | 36% |
| Mn–Re | 2.742 | 1 | 0.0021 | 0.0026 | 0.0039 | 0.0055 | 0.0080 | 0.0105 | 30% |
| Mn–Re | 2.745 | 1 | 0.0021 | 0.0026 | 0.0039 | 0.0055 | 0.0080 | 0.0106 | 30% |
| Mn–Re | 2.752 | 1 | 0.0026 | 0.0034 | 0.0055 | 0.0079 | 0.0116 | 0.0154 | 29% |
| Mn–Re | 2.753 | 1 | 0.0026 | 0.0034 | 0.0055 | 0.0079 | 0.0116 | 0.0153 | 29% |
| Mn–Re | 2.757 | 1 | 0.0021 | 0.0026 | 0.0040 | 0.0056 | 0.0082 | 0.0108 | 30% |
| Mn–Re | 2.758 | 1 | 0.0021 | 0.0026 | 0.0040 | 0.0056 | 0.0082 | 0.0108 | 30% |
| Mn–Re | 2.774 | 1 | 0.0022 | 0.0027 | 0.0043 | 0.0060 | 0.0088 | 0.0116 | 32% |
| Mn–Re | 2.776 | 1 | 0.0021 | 0.0027 | 0.0042 | 0.0059 | 0.0085 | 0.0112 | 33% |
| Mn–Re | 2.777 | 1 | 0.0021 | 0.0027 | 0.0041 | 0.0058 | 0.0085 | 0.0112 | 33% |
| Mn–Re | 2.778 | 1 | 0.0021 | 0.0026 | 0.0040 | 0.0056 | 0.0082 | 0.0108 | 33% |
| Mn–Re | 2.778 | 1 | 0.0022 | 0.0028 | 0.0043 | 0.0061 | 0.0088 | 0.0117 | 31% |
| Mn–Re | 2.779 | 1 | 0.0021 | 0.0026 | 0.0040 | 0.0056 | 0.0082 | 0.0108 | 33% |
| Mn–Re | 2.781 | 1 | 0.0021 | 0.0027 | 0.0041 | 0.0058 | 0.0084 | 0.0111 | 32% |
| Mn–Re | 2.782 | 1 | 0.0021 | 0.0026 | 0.0041 | 0.0058 | 0.0084 | 0.0111 | 32% |
| Mn–Re | 2.787 | 1 | 0.0020 | 0.0025 | 0.0038 | 0.0054 | 0.0078 | 0.0102 | 33% |
| Mn–Re | 2.787 | 1 | 0.0021 | 0.0026 | 0.0039 | 0.0055 | 0.0080 | 0.0105 | 34% |
| Mn–Re | 2.787 | 1 | 0.0021 | 0.0025 | 0.0039 | 0.0055 | 0.0079 | 0.0105 | 35% |
| Mn–Re | 2.788 | 1 | 0.0020 | 0.0025 | 0.0038 | 0.0054 | 0.0078 | 0.0102 | 34% |
| Mn–Re | 2.793 | 1 | 0.0022 | 0.0028 | 0.0044 | 0.0062 | 0.0091 | 0.0120 | 35% |
| Mn–Re | 2.794 | 1 | 0.0022 | 0.0028 | 0.0044 | 0.0062 | 0.0091 | 0.0120 | 36% |
| Mn–Re | 2.796 | 1 | 0.0022 | 0.0028 | 0.0044 | 0.0063 | 0.0092 | 0.0121 | 30% |
| Mn–Re | 2.796 | 1 | 0.0022 | 0.0028 | 0.0044 | 0.0062 | 0.0091 | 0.0120 | 36% |
| Mn–Re | 2.797 | 1 | 0.0022 | 0.0028 | 0.0044 | 0.0062 | 0.0091 | 0.0120 | 30% |
| Mn–Re | 2.800 | 1 | 0.0023 | 0.0028 | 0.0043 | 0.0061 | 0.0090 | 0.0118 | 33% |
| Mn–Re | 2.802 | 1 | 0.0022 | 0.0028 | 0.0043 | 0.0061 | 0.0089 | 0.0117 | 34% |
| Mn–Re | 2.803 | 1 | 0.0022 | 0.0028 | 0.0044 | 0.0062 | 0.0090 | 0.0119 | 35% |
| Mn–Re | 2.804 | 1 | 0.0022 | 0.0028 | 0.0044 | 0.0062 | 0.0090 | 0.0119 | 35% |
| Mn–Re | 2.808 | 1 | 0.0021 | 0.0026 | 0.0041 | 0.0058 | 0.0084 | 0.0110 | 32% |
| Mn–Re | 2.809 | 1 | 0.0021 | 0.0026 | 0.0041 | 0.0058 | 0.0084 | 0.0110 | 32% |
| Mn–Re | 2.816 | 1 | 0.0021 | 0.0026 | 0.0041 | 0.0057 | 0.0083 | 0.0110 | 36% |
| Mn–Re | 2.824 | 1 | 0.0023 | 0.0029 | 0.0045 | 0.0064 | 0.0093 | 0.0122 | 25% |
| Mn–Re | 2.826 | 1 | 0.0022 | 0.0028 | 0.0044 | 0.0062 | 0.0090 | 0.0119 | 26% |
| Mn–Re | 2.861 | 1 | 0.0025 | 0.0032 | 0.0052 | 0.0075 | 0.0109 | 0.0144 | 27% |
| Mn–Re | 2.934 | 1 | 0.0027 | 0.0037 | 0.0062 | 0.0089 | 0.0131 | 0.0174 | 28% |
| Mn–Re | 3.056 | 1 | 0.0035 | 0.0056 | 0.0099 | 0.0144 | 0.0214 | 0.0284 | 12% |
| Th–Mn | 2.616 | 1 | 0.0024 | 0.0036 | 0.0059 | 0.0085 | 0.0126 | 0.0166 | 39% |
| Re–Re | 2.622 | 1 | 0.0011 | 0.0014 | 0.0023 | 0.0032 | 0.0047 | 0.0062 | 60% |
| Re–Re | 2.672 | 1 | 0.0012 | 0.0015 | 0.0025 | 0.0035 | 0.0052 | 0.0069 | 56% |
| Re–Re | 2.699 | 1 | 0.0012 | 0.0017 | 0.0027 | 0.0039 | 0.0058 | 0.0077 | 52% |
| Re–Re | 2.724 | 1 | 0.0014 | 0.0021 | 0.0036 | 0.0052 | 0.0077 | 0.0102 | 38% |
| Re–Re | 2.727 | 1 | 0.0014 | 0.0021 | 0.0036 | 0.0052 | 0.0076 | 0.0101 | 38% |
| Re–Re | 2.742 | 1 | 0.0013 | 0.0018 | 0.0030 | 0.0043 | 0.0063 | 0.0083 | 47% |
| Re–Re | 2.761 | 1 | 0.0015 | 0.0023 | 0.0040 | 0.0058 | 0.0086 | 0.0113 | 45% |
| Re–Re | 2.805 | 1 | 0.0013 | 0.0019 | 0.0032 | 0.0047 | 0.0069 | 0.0091 | 41% |
| Re–Re | 2.825 | 1 | 0.0013 | 0.0018 | 0.0030 | 0.0044 | 0.0064 | 0.0085 | 41% |
| Re–Re | 2.827 | 1 | 0.0013 | 0.0018 | 0.0031 | 0.0044 | 0.0065 | 0.0086 | 41% |
| Re–Re | 2.839 | 2 | 0.0014 | 0.0020 | 0.0033 | 0.0048 | 0.0071 | 0.0094 | 34% |
| Re–Re | 2.846 | 2 | 0.0014 | 0.0021 | 0.0035 | 0.0051 | 0.0076 | 0.0100 | 31% |
| Re–Re | 2.861 | 1 | 0.0015 | 0.0023 | 0.0040 | 0.0058 | 0.0086 | 0.0115 | 33% |
| Re–Re | 2.862 | 1 | 0.0015 | 0.0022 | 0.0039 | 0.0057 | 0.0084 | 0.0111 | 36% |
| Re–Re | 2.862 | 1 | 0.0015 | 0.0023 | 0.0040 | 0.0059 | 0.0087 | 0.0115 | 33% |
| Re–Re | 2.880 | 1 | 0.0015 | 0.0021 | 0.0037 | 0.0053 | 0.0079 | 0.0105 | 31% |
| Re–Re | 2.886 | 1 | 0.0014 | 0.0020 | 0.0034 | 0.0049 | 0.0073 | 0.0096 | 41% |
| Re–Re | 2.887 | 1 | 0.0015 | 0.0022 | 0.0039 | 0.0056 | 0.0083 | 0.0110 | 29% |
| Re–Re | 2.888 | 1 | 0.0014 | 0.0020 | 0.0034 | 0.0049 | 0.0072 | 0.0096 | 41% |
| Re–Re | 2.891 | 1 | 0.0015 | 0.0023 | 0.0040 | 0.0059 | 0.0087 | 0.0115 | 33% |
| Re–Re | 2.894 | 1 | 0.0015 | 0.0023 | 0.0040 | 0.0059 | 0.0087 | 0.0115 | 33% |
| Re–Re | 2.926 | 1 | 0.0016 | 0.0024 | 0.0042 | 0.0061 | 0.0091 | 0.0121 | 34% |
| Re–Re | 2.964 | 1 | 0.0014 | 0.0021 | 0.0036 | 0.0053 | 0.0078 | 0.0104 | 36% |
| Th–Re | 2.933 | 1 | 0.0014 | 0.0022 | 0.0038 | 0.0056 | 0.0083 | 0.0110 | 49% |
| Th–Re | 3.009 | 1 | 0.0016 | 0.0027 | 0.0048 | 0.0071 | 0.0105 | 0.0140 | 38% |
| Th–Re | 3.017 | 1 | 0.0014 | 0.0024 | 0.0042 | 0.0061 | 0.0091 | 0.0121 | 40% |
| Th–Re | 3.020 | 1 | 0.0014 | 0.0023 | 0.0041 | 0.0060 | 0.0089 | 0.0119 | 43% |
| Th–Re | 3.033 | 1 | 0.0016 | 0.0030 | 0.0055 | 0.0081 | 0.0120 | 0.0160 | 34% |
| Th–Re | 3.034 | 1 | 0.0015 | 0.0027 | 0.0048 | 0.0071 | 0.0105 | 0.0140 | 37% |
| Th–Re | 3.139 | 2 | 0.0017 | 0.0031 | 0.0057 | 0.0084 | 0.0124 | 0.0165 | 36% |
| Th–Re | 3.185 | 1 | 0.0017 | 0.0034 | 0.0062 | 0.0092 | 0.0136 | 0.0181 | 33% |
| Th–Re | 3.226 | 1 | 0.0015 | 0.0026 | 0.0047 | 0.0070 | 0.0103 | 0.0137 | 33% |
| Th–Re | 3.239 | 1 | 0.0017 | 0.0030 | 0.0055 | 0.0081 | 0.0121 | 0.0161 | 32% |
| Th–Re | 3.240 | 1 | 0.0017 | 0.0030 | 0.0055 | 0.0081 | 0.0121 | 0.0161 | 31% |
| Th–Re | 3.243 | 1 | 0.0016 | 0.0028 | 0.0051 | 0.0075 | 0.0111 | 0.0148 | 41% |
| Th–Re | 3.248 | 1 | 0.0016 | 0.0028 | 0.0051 | 0.0075 | 0.0112 | 0.0149 | 40% |
| Th–Re | 3.283 | 1 | 0.0020 | 0.0042 | 0.0079 | 0.0117 | 0.0174 | 0.0231 | 23% |
| Th–Re | 3.289 | 1 | 0.0020 | 0.0043 | 0.0080 | 0.0119 | 0.0177 | 0.0235 | 26% |
| Th–Re | 3.297 | 1 | 0.0020 | 0.0043 | 0.0080 | 0.0119 | 0.0177 | 0.0236 | 25% |
| Th–Re | 3.409 | 1 | 0.0018 | 0.0035 | 0.0065 | 0.0096 | 0.0142 | 0.0189 | 31% |
| Th–Re | 3.413 | 1 | 0.0018 | 0.0035 | 0.0065 | 0.0096 | 0.0143 | 0.0190 | 31% |
| Th–Re | 3.534 | 1 | 0.0018 | 0.0032 | 0.0058 | 0.0086 | 0.0127 | 0.0169 | 30% |
| Th–Re | 3.830 | 1 | 0.0020 | 0.0042 | 0.0078 | 0.0115 | 0.0171 | 0.0228 | 15% |
| Th–Th | 3.268 | 1 | 0.0015 | 0.0027 | 0.0049 | 0.0073 | 0.0108 | 0.0143 | 63% |
| Th–Th | 3.331 | 1 | 0.0017 | 0.0034 | 0.0064 | 0.0094 | 0.0140 | 0.0187 | 48% |
| Th–Th | 3.372 | 1 | 0.0018 | 0.0035 | 0.0065 | 0.0096 | 0.0143 | 0.0190 | 59% |
| Th–Th | 3.373 | 1 | 0.0018 | 0.0035 | 0.0065 | 0.0096 | 0.0143 | 0.0190 | 60% |
| Th–Th | 3.420 | 1 | 0.0017 | 0.0033 | 0.0061 | 0.0090 | 0.0134 | 0.0179 | 51% |
| Th–Th | 3.423 | 1 | 0.0017 | 0.0033 | 0.0061 | 0.0090 | 0.0135 | 0.0179 | 50% |
| Th–Th | 3.472 | 1 | 0.0019 | 0.0043 | 0.0080 | 0.0119 | 0.0177 | 0.0236 | 23% |
| Th–Th | 3.504 | 1 | 0.0019 | 0.0042 | 0.0078 | 0.0116 | 0.0173 | 0.0230 | 50% |
| Th–Th | 3.506 | 1 | 0.0019 | 0.0041 | 0.0078 | 0.0115 | 0.0172 | 0.0228 | 50% |
| Th–Th | 3.629 | 1 | 0.0021 | 0.0050 | 0.0094 | 0.0140 | 0.0209 | 0.0278 | 30% |
| Th–Th | 3.631 | 1 | 0.0021 | 0.0050 | 0.0094 | 0.0140 | 0.0209 | 0.0278 | 30% |
| Th–Th | 3.688 | 1 | 0.0022 | 0.0049 | 0.0093 | 0.0138 | 0.0206 | 0.0274 | 45% |
| Th–Th | 3.693 | 1 | 0.0022 | 0.0049 | 0.0093 | 0.0138 | 0.0205 | 0.0273 | 45% |
| Th–Th | 3.701 | 1 | 0.0020 | 0.0044 | 0.0082 | 0.0122 | 0.0182 | 0.0242 | 26% |
| Th–Th | 3.893 | 1 | 0.0022 | 0.0051 | 0.0097 | 0.0144 | 0.0216 | 0.0287 | 17% |
| Th–Th | 3.898 | 1 | 0.0022 | 0.0051 | 0.0097 | 0.0144 | 0.0215 | 0.0287 | 17% |
| Th–Th | 4.084 | 1 | 0.0024 | 0.0061 | 0.0117 | 0.0174 | 0.0260 | 0.0346 | 10% |
| Th–Th | 4.085 | 1 | 0.0024 | 0.0061 | 0.0118 | 0.0175 | 0.0262 | 0.0348 | 9% |
| Th–Th | 4.267 | 1 | 0.0023 | 0.0054 | 0.0103 | 0.0153 | 0.0228 | 0.0303 | 8% |
| Th–Th | 4.271 | 1 | 0.0023 | 0.0054 | 0.0103 | 0.0153 | 0.0229 | 0.0304 | 8% |
| Th–Th | 4.404 | 1 | 0.0025 | 0.0065 | 0.0124 | 0.0185 | 0.0277 | 0.0369 | 2% |

Where a shell is narrow, a measurement sees its thermal σ² and the static variance of its lengths added together. By kind, and split at any gap of over 0.2 Å, these are:

| Pair | Contacts in the primitive cell | Mean length (Å) | Static variance (Å²) | Thermal σ² at 20 K (Å²) | At 300 K | Range of lengths (Å) | Range of σ² at 300 K |
| --- | --- | --- | --- | --- | --- | --- | --- |
| Mn–Mn | 46 | 2.385 | 0.0065 | 0.0025 | 0.0052 | 2.223 to 2.541 | 0.0036 to 0.0121 |
| Mn–Re | 100 | 2.699 | 0.0097 | 0.0021 | 0.0056 | 2.368 to 3.056 | 0.0039 to 0.0144 |
| Th–Mn | 1 | 2.616 | 0.0000 | 0.0024 | 0.0085 | 2.616 to 2.616 | 0.0085 to 0.0085 |
| Re–Re | 25 | 2.823 | 0.0068 | 0.0014 | 0.0050 | 2.622 to 2.964 | 0.0032 to 0.0061 |
| Th–Re from 2.93 Å | 20 | 3.196 | 0.0235 | 0.0017 | 0.0084 | 2.933 to 3.534 | 0.0056 to 0.0119 |
| Th–Re from 3.83 Å | 1 | 3.830 | 0.0000 | 0.0020 | 0.0115 | 3.830 to 3.830 | 0.0115 to 0.0115 |
| Th–Th | 21 | 3.710 | 0.1116 | 0.0020 | 0.0128 | 3.268 to 4.404 | 0.0073 to 0.0185 |

#### Pair distribution

Every pair within 13.5 Å adds a Gaussian of variance σ² at its distance. With ρᵢⱼ(r) the pairs of two elements per Å and per atom, each counted from both of its atoms, ρ the atoms per Å³ and w an element's weight, G(r) = Σ wᵢ·wⱼ·ρᵢⱼ(r)/(⟨w⟩²·r) − 4πr·ρ. Here ρ = 1/16.004. For X-rays w is taken as the atomic number, and for neutrons it is the natural element's scattering length in pymatgen's table. That length is negative for Mn, whose pairs with the other elements give negative peaks. At 300 K, in 1/Å²:

| r (Å) | X-rays | neutrons |
| --- | --- | --- |
| 1.20 | −0.94 | −0.94 |
| 1.30 | −1.02 | −1.02 |
| 1.40 | −1.10 | −1.10 |
| 1.50 | −1.18 | −1.18 |
| 1.60 | −1.26 | −1.26 |
| 1.70 | −1.33 | −1.33 |
| 1.80 | −1.41 | −1.41 |
| 1.90 | −1.49 | −1.49 |
| 2.00 | −1.57 | −1.57 |
| 2.10 | −1.63 | −1.54 |
| 2.20 | −1.48 | 0.00 |
| 2.30 | −1.03 | 2.84 |
| 2.40 | −0.75 | 2.98 |
| 2.50 | −0.22 | −5.89 |
| 2.60 | 2.22 | −18.40 |
| 2.70 | 4.60 | −21.63 |
| 2.80 | 4.85 | −6.77 |
| 2.90 | 2.90 | 8.03 |
| 3.00 | 0.39 | 5.89 |
| 3.10 | −0.41 | 3.48 |
| 3.20 | 0.06 | 5.48 |
| 3.30 | 0.23 | 7.24 |
| 3.40 | −0.24 | 6.19 |
| 3.50 | −0.87 | 3.98 |
| 3.60 | −1.44 | 1.78 |
| 3.70 | −1.81 | 0.63 |
| 3.80 | −2.13 | 0.11 |
| 3.90 | −2.14 | 0.69 |
| 4.00 | −1.31 | 1.24 |
| 4.10 | −0.11 | −5.53 |
| 4.20 | 0.58 | −15.03 |
| 4.30 | 0.90 | −18.20 |
| 4.40 | 0.78 | −5.77 |
| 4.50 | 1.50 | 10.30 |
| 4.60 | 2.95 | 19.86 |
| 4.70 | 2.67 | 18.26 |
| 4.80 | −0.44 | 4.86 |
| 4.90 | −2.16 | −1.49 |
| 5.00 | −2.44 | −3.10 |
| 5.10 | −1.94 | −2.31 |
| 5.20 | −0.30 | 2.35 |
| 5.30 | 2.03 | 6.18 |
| 5.40 | 3.88 | 9.59 |
| 5.50 | 2.36 | 8.80 |
| 5.60 | −0.09 | 5.36 |
| 5.70 | −1.23 | 3.15 |
| 5.80 | −1.94 | 1.71 |
| 5.90 | −2.30 | 0.95 |
| 6.00 | −2.11 | 0.73 |
| 6.10 | −0.88 | −1.09 |
| 6.20 | 1.31 | −9.50 |
| 6.30 | 2.32 | −18.27 |
| 6.40 | 1.51 | −12.20 |
| 6.50 | −0.03 | −1.62 |
| 6.60 | −1.37 | 1.46 |
| 6.70 | −1.97 | 1.51 |
| 6.80 | −2.18 | −0.38 |
| 6.90 | −1.30 | −1.51 |
| 7.00 | 1.08 | −0.53 |
| 7.10 | 3.64 | 0.16 |
| 7.20 | 3.60 | 1.16 |
| 7.30 | 1.51 | 2.86 |
| 7.40 | −0.47 | 1.21 |
| 7.50 | −1.70 | −0.97 |
| 7.60 | −1.82 | −1.52 |
| 7.70 | −1.20 | −5.51 |
| 7.80 | −0.82 | −8.70 |
| 7.90 | −0.25 | −2.61 |
| 8.00 | 1.04 | 9.18 |

#### Kinetic energies and isotopes

An atom's kinetic energy K is half of its share of every mode's energy, and its mean force constant is its mass times its mean square angular frequency. K exceeds the classical 3kT/2 by an amount that, when hot, goes as the force constant over the mass, so among one element's sites the stiffest draws the heavy isotopes most. Modes too soft to count elsewhere are given their classical energy here. For a nominal isotope one unit heavier than the element's mean mass m, whether or not it has one, ln β = (K/kT − 3/2)/(m + 1), to first order in the mass. For the first site below at 300 K that is (41.114/25.852 − 1.5)/(54.94 + 1) = 1.62×10⁻³. Between two phases at equilibrium the difference of their 1000 ln β is the vibrational part of the fractionation, per thousand. In the heaviest elements the nucleus's size matters more.

| Element | Atoms | Nearest neighbour (Å) | K at 20 K (meV) | K at 300 K | K at 600 K | Force constant (N/m) | 1000 ln β at 300 K | At 600 K |
| --- | --- | --- | --- | --- | --- | --- | --- | --- |
| Mn | 1 | 2.368 | 16.009 | 41.114 | 78.737 | 103 | 1.62 | 0.41 |
| Mn | 1 | 2.223 | 22.336 | 43.309 | 79.873 | 203 | 3.13 | 0.80 |
| Mn | 1 | 2.275 | 22.109 | 43.169 | 79.797 | 197 | 3.04 | 0.78 |
| Mn | 1 | 2.360 | 20.717 | 42.586 | 79.493 | 170 | 2.63 | 0.67 |
| Mn | 1 | 2.223 | 22.320 | 43.304 | 79.870 | 203 | 3.13 | 0.80 |
| Mn | 1 | 2.470 | 16.669 | 41.292 | 78.829 | 111 | 1.74 | 0.44 |
| Mn | 1 | 2.270 | 21.769 | 43.077 | 79.751 | 193 | 2.97 | 0.76 |
| Mn | 1 | 2.305 | 22.368 | 43.273 | 79.852 | 201 | 3.11 | 0.79 |
| Mn | 1 | 2.270 | 21.820 | 43.096 | 79.761 | 193 | 2.99 | 0.76 |
| Mn | 1 | 2.255 | 21.359 | 42.910 | 79.664 | 185 | 2.86 | 0.73 |
| Mn | 1 | 2.294 | 22.042 | 43.173 | 79.800 | 197 | 3.04 | 0.78 |
| Mn | 1 | 2.332 | 20.914 | 42.656 | 79.530 | 173 | 2.68 | 0.68 |
| Mn | 1 | 2.255 | 21.365 | 42.912 | 79.665 | 185 | 2.86 | 0.73 |
| Mn | 1 | 2.434 | 13.953 | 40.558 | 78.454 | 78 | 1.23 | 0.31 |
| Mn | 1 | 2.242 | 21.893 | 43.138 | 79.783 | 195 | 3.01 | 0.77 |
| Mn | 1 | 2.281 | 21.188 | 42.867 | 79.642 | 183 | 2.83 | 0.72 |
| Mn | 1 | 2.459 | 17.745 | 41.601 | 78.987 | 125 | 1.95 | 0.49 |
| Mn | 1 | 2.242 | 21.928 | 43.150 | 79.790 | 196 | 3.02 | 0.77 |
| Re | 1 | 2.589 | 11.512 | 40.052 | 78.198 | 190 | 0.26 | 0.07 |
| Re | 1 | 2.613 | 12.661 | 40.292 | 78.320 | 226 | 0.31 | 0.08 |
| Re | 1 | 2.622 | 11.717 | 40.055 | 78.199 | 190 | 0.26 | 0.07 |
| Re | 1 | 2.529 | 11.703 | 40.090 | 78.217 | 196 | 0.27 | 0.07 |
| Re | 1 | 2.368 | 11.044 | 39.958 | 78.151 | 176 | 0.24 | 0.06 |
| Re | 1 | 2.690 | 11.579 | 40.010 | 78.176 | 184 | 0.25 | 0.06 |
| Re | 1 | 2.521 | 11.839 | 40.143 | 78.245 | 204 | 0.28 | 0.07 |
| Re | 1 | 2.626 | 10.318 | 39.788 | 78.064 | 150 | 0.21 | 0.05 |
| Re | 1 | 2.717 | 11.484 | 39.987 | 78.165 | 180 | 0.25 | 0.06 |
| Re | 1 | 2.467 | 11.188 | 39.977 | 78.160 | 179 | 0.25 | 0.06 |
| Re | 1 | 2.672 | 11.621 | 40.028 | 78.186 | 186 | 0.26 | 0.07 |
| Re | 1 | 2.636 | 11.974 | 40.140 | 78.243 | 203 | 0.28 | 0.07 |
| Th | 1 | 2.933 | 6.722 | 39.204 | 77.770 | 79 | 0.07 | 0.02 |
| Th | 1 | 2.811 | 7.034 | 39.244 | 77.790 | 86 | 0.08 | 0.02 |
| Th | 1 | 2.616 | 7.623 | 39.336 | 77.836 | 103 | 0.09 | 0.02 |
| Th | 1 | 2.883 | 7.158 | 39.256 | 77.796 | 88 | 0.08 | 0.02 |
| Th | 1 | 3.033 | 6.333 | 39.155 | 77.745 | 70 | 0.06 | 0.02 |
| Th | 1 | 2.901 | 7.803 | 39.360 | 77.848 | 108 | 0.10 | 0.02 |

### Limits

The motion is harmonic, so the peaks are symmetric. These values have no error bar of their own. For these phonons DFT's structure of ordering F3-1 was relaxed afresh in PET-OMat, which changed it by −2.0% in volume and up to 0.43 Å in an atom's place. The phonons are those of the result, which can differ from the search's structure too. The potential has no spins, so magnetic order, its heat capacity and its coupling to the lattice are left out. As relaxed in the potential, ordering F3-3 has only the symmetry P1 within the tolerance used, so tensors' entries that DFT's Cm forbids, and small differences between its equal sites, shouldn't be trusted. This potential isn't exactly invariant under rotation, so that need not be a real distortion. The list of Th–Mn contacts stops at a gap after 2.443 Å. The next, at 2.762 Å, is still a close one, so the count doesn't give the coordination number.
